# Simulated properties of PtPb3Cl10, polymorph S1

The nominal charges in PtPb3Cl10 are Pt +4, Pb +2 and Cl -1. A structure search gave the polymorphs and their orderings their names. “The learned potential” is the interatomic potential of that search. Our DFT code, like VASP, is a plane-wave DFT code. These logs supplement a report on the compound, whose other calculations supply the inputs that aren't derived here.

S1, an ordered state, as relaxed in r²SCAN+rVV10 with no U, in fractional coordinates:
P-1; a 6.602, b 9.897, c 11.711, α 89.6, β 79.6, γ 86.1
Pt 1d 0.500 0.000 0.000
Pt 1f 0.500 0.000 0.500
Pb 2i 0.014 0.741 0.002
Pb 2i 0.001 0.258 0.493
Pb 2i 0.335 0.464 0.718
Cl 2i 0.629 0.876 0.645
Cl 2i 0.171 0.994 0.114
Cl 2i 0.933 0.313 0.261
Cl 2i 0.442 0.798 0.415
Cl 2i 0.538 0.212 0.075
Cl 2i 0.651 0.891 0.144
Cl 2i 0.167 0.003 0.609
Cl 2i 0.982 0.327 0.752
Cl 2i 0.739 0.520 0.039
Cl 2i 0.260 0.479 0.474
Pt has 6 Cl at 2.32–2.34 Å; Pb has 6 or 8 Cl at 2.71–3.24 Å.
By those neighbours, no two Pt share an anion; the Pb polyhedra share corners and edges with one another and form a three-dimensional network. All the bonds between cations and anions together form a three-dimensional network.

A calculation below may use another cell or other axes, or relax the structure again.

## Magnetism of PtPb3Cl10, polymorph S1

These runs look for the magnetic ground state. They fix a Hubbard U, try several fillings of the open shells, and go on to compare spin orders where there are any to compare.

Starting structure, polymorph S1, as r²SCAN+rVV10 relaxed it
atoms  volume (Å³ an atom)
28     26.818

Our DFT code, linear response in r²SCAN+U, polymorph S1, in a first state, with U in = Pt 4.0 eV, cell repeated 1×1×1
Crystal: 28 atoms, lattice volume = 750.908 Å³
Pt (atom 20 and its equivalents): n₀ = 8.3813, χ₀ = -0.2385 eV⁻¹, χ = -0.1247 eV⁻¹, U = 3.825 eV
Pt (atom 21 and its equivalents): n₀ = 8.3833, χ₀ = -0.2408 eV⁻¹, χ = -0.1251 eV⁻¹, U = 3.838 eV

U by element, polymorph S1. The U used comes from the state before the last search, as the mean over that element's sites, and the last column is how far it moves when recalculated in that search's lowest state
element  U used (eV)  from             change (eV)
Pt       3.83         linear response  no usable value

Occupation-matrix control in r²SCAN+U, polymorph S1, Pt with 6 electrons: 9 of 9 starts converged, and the lowest 9 end within 1 meV an ion of each other
above lowest (eV an ion)  gap (eV)  moments (μB)
0.0000                    1.97      Pt -0.00,+0.00

Our DFT code, U-ramping in r²SCAN+U, polymorph S1 (some columns)
ramp step   1: up U = 0.0000 eV  F+E_penalty+E_count = -118300.19988763 eV  (n_scf = 17, accepted)
ramp step   2: up U = 0.2500 eV  F+E_penalty+E_count = -118299.94515835 eV  (n_scf = 7, accepted)
ramp step   3: up U = 0.5000 eV  F+E_penalty+E_count = -118299.69077072 eV  (n_scf = 8, accepted)
ramp step   4: up U = 1.0000 eV  F+E_penalty+E_count = -118299.18300413 eV  (n_scf = 9, accepted)
ramp step   5: up U = 1.5000 eV  F+E_penalty+E_count = -118298.67655987 eV  (n_scf = 9, accepted)
ramp step   6: up U = 2.2500 eV  F+E_penalty+E_count = -118297.91932800 eV  (n_scf = 9, accepted)
ramp step   7: up U = 3.0000 eV  F+E_penalty+E_count = -118297.16497819 eV  (n_scf = 9, accepted)
ramp step   8: up U = 3.7500 eV  F+E_penalty+E_count = -118296.41349088 eV  (n_scf = 9, accepted)
ramp step   9: up U = 3.8300 eV  F+E_penalty+E_count = -118296.33350119 eV  (n_scf = 7, accepted)

The routes to the ground state at that U, polymorph S1. Each is named for its start, which the run is free to leave. The fillings tried have the nominal charge's count of electrons, or one within an electron of it. Where none of them beat the state that the search began with, an element's lowest filling is that state's
route                          E (eV)        gap (eV)  moments (μB)
lowest of all                  -118296.3335  1.968     Pt +0.00,+0.00
each element's lowest filling  -118296.3335  1.968     Pt +0.00,+0.00
Our code's search              -118296.3335  1.968     Pt +0.00,+0.00
U-ramping                      -118296.3335  1.968     Pt +0.00,+0.00

### Limits

An order is the lowest only among the collinear ones that were tried, and on the one state of the open shells that they started from. Any temperature is for classical spins with fitted couplings. For an open f shell that isn't half filled, those leave out the shell's large anisotropy, and the temperature is no prediction.

## Charges and bonding of PtPb3Cl10 in polymorph S1

It is one ordered structure, in space group P-1.

Bader's analysis divides space at the surfaces across which the electron density has no gradient, so that each nucleus has a basin. The basins were found in the density of all electrons, rebuilt from the projector-augmented waves, with the weights of Yu and Trinkle in critic2. The smooth valence density was then added up in them, since a grid can't resolve the cusps at the nuclei.

The cell has 28 atoms, and these vectors in Å, which fix the axes x, y and z and all fractional coordinates: a₁ = (6.6021, -0.0022, -0.0097); a₂ = (0.6723, 9.8737, -0.0238); a₃ = (2.1293, -0.0290, 11.5159). The density is that of r²SCAN+rVV10 in VASP at 600 eV, on a 4×3×2 mesh of k-points, and is tabulated on a grid of 96×144×180 points.

```
       N       E                     dE             d eps       ncg     rms          rms(c)
DAV:   1    -0.582899351801E+03   -0.58290E+03   -0.48524E+00  5180   0.134E+01    0.728E+00
DAV:   2    -0.582735690700E+03    0.16366E+00   -0.60136E-01  6840   0.545E+00    0.225E+00
DAV:   3    -0.582758173232E+03   -0.22483E-01   -0.21134E-01  6070   0.155E+00    0.160E+00
DAV:   4    -0.582758891363E+03   -0.71813E-03   -0.21676E-02  6650   0.646E-01    0.922E-01
DAV:   5    -0.582760202160E+03   -0.13108E-02   -0.89360E-03  5830   0.562E-01    0.396E-01
DAV:   6    -0.582759376453E+03    0.82571E-03   -0.17966E-03  6540   0.297E-01    0.186E-01
DAV:   7    -0.582759448654E+03   -0.72201E-04   -0.55839E-04  6800   0.813E-02    0.204E-01
DAV:   8    -0.582759444119E+03    0.45348E-05   -0.66897E-05  5510   0.354E-02
   1 F= -.58275944E+03 E0= -.58275944E+03  d E =-.136578E-41
```

This is critic2's table, with the atoms in order of atomic number. Volumes are in bohr³, each of 0.14818 Å³. The last column has the valence electrons in each basin, and the columns cp, ncp and mult, which label the sites, aren't used. Nor are Pop and Lap, the sums of the whole density and its Laplacian, which the cusps spoil.

```
* Integrated atomic properties
# Integrable properties 1 to 4
# Id   cp   ncp   Name  Z   mult     Volume            Pop             Lap          electrons
  1    1    1      Cl   17  --   1.88116336E+02  1.74655543E+01 -1.35250401E+02  7.39513431E+00
  2    2    2      Cl   17  --   1.83263874E+02  1.69499606E+01  2.59520416E+01  7.41664202E+00
  3    3    3      Cl   17  --   2.15782129E+02  1.75802864E+01 -2.21971691E+00  7.63915382E+00
  4    4    3      Cl   17  --   2.15782129E+02  1.75802864E+01 -2.21971692E+00  7.63915382E+00
  5    5    4      Cl   17  --   1.79645370E+02  1.71696761E+01 -6.51648787E+01  7.44005889E+00
  6    6    5      Cl   17  --   1.96641566E+02  1.68224301E+01 -5.91254205E+00  7.41878697E+00
  7    7    6      Cl   17  --   1.81751595E+02  1.70047496E+01  1.15110699E+02  7.41442454E+00
  8    8    7      Cl   17  --   1.76579064E+02  1.71581243E+01  4.39920042E+01  7.41037731E+00
  9    9    1      Cl   17  --   1.88116336E+02  1.74655543E+01 -1.35250397E+02  7.39513431E+00
  10   10   2      Cl   17  --   1.83263874E+02  1.69499606E+01  2.59520416E+01  7.41664202E+00
  11   11   8      Cl   17  --   2.19719131E+02  1.73789434E+01  3.26922995E+00  7.64920075E+00
  12   12   9      Cl   17  --   2.06741188E+02  2.00014044E+01 -4.94787389E+00  7.64865332E+00
  13   13   5      Cl   17  --   1.96641566E+02  1.68224301E+01 -5.91254205E+00  7.41878697E+00
  14   14   4      Cl   17  --   1.79645370E+02  1.71696761E+01 -6.51648787E+01  7.44005889E+00
  15   15   10     Cl   17  --   1.93536479E+02  1.81547595E+01  5.80720854E+01  7.67873033E+00
  16   16   8      Cl   17  --   2.19719131E+02  1.73789434E+01  3.26922995E+00  7.64920075E+00
  17   17   9      Cl   17  --   2.06741188E+02  2.00014044E+01 -4.94787389E+00  7.64865332E+00
  18   18   10     Cl   17  --   1.93536479E+02  1.81547595E+01  5.80720854E+01  7.67873033E+00
  19   19   7      Cl   17  --   1.76579064E+02  1.71581243E+01  4.39920042E+01  7.41037731E+00
  20   20   6      Cl   17  --   1.81751595E+02  1.70047496E+01  1.15110703E+02  7.41442454E+00
  21   21   11     Pt   78  --   9.63077273E+01  3.92675241E+03 -1.03332765E+02  1.69409822E+01
  22   22   12     Pt   78  --   9.61741433E+01  3.92675103E+03 -3.12858324E+00  1.69396693E+01
  23   23   13     Pb   82  --   1.57088494E+02  7.40949993E+01  1.25069451E+01  1.46320908E+01
  24   24   14     Pb   82  --   1.52993794E+02  8.66328956E+01  1.89704004E+00  1.46446329E+01
  25   25   15     Pb   82  --   1.85584360E+02  8.67275772E+01  5.92603771E+00  1.46717878E+01
  26   26   15     Pb   82  --   1.85584360E+02  8.67275772E+01  5.92603771E+00  1.46717878E+01
  27   27   14     Pb   82  --   1.52993794E+02  8.66328956E+01  1.89704004E+00  1.46446329E+01
  28   28   13     Pb   82  --   1.57088494E+02  7.40949993E+01  1.25069451E+01  1.46320908E+01
------------------------------------------------------------------------------------------------
  Sum                            5.06736863E+03  8.69978616E+03 -2.73374692E-08  2.71999999E+02
```

critic2 took 6.3 s, reading the grids included, with 16 threads (Intel(R) Xeon(R) Processor).

The basins hold 272.000 of the cell's 272 valence electrons, and fill 750.91 of its 750.91 Å³. An atom's charge is the valence count that the calculation gives it, less the electrons N in its basin. Its radius is that of a sphere of the basin's volume.

| Site | Atoms | Fractional position | Valence | N | Charge (e) | Volume (Å³) | Radius (Å) |
| --- | --- | --- | --- | --- | --- | --- | --- |
| Pt1 | 1 | 0.500 0.000 0.000 | 18 | 16.941 | +1.059 | 14.27 | 1.50 |
| Pt2 | 1 | 0.500 0.000 0.500 | 18 | 16.940 | +1.060 | 14.25 | 1.50 |
| Pb1 | 2 | 0.014 0.741 0.002 | 16 | 14.632 | +1.368 | 23.28 | 1.77 |
| Pb2 | 2 | 0.001 0.258 0.493 | 16 | 14.645 | +1.355 | 22.67 | 1.76 |
| Pb3 | 2 | 0.335 0.464 0.718 | 16 | 14.672 | +1.328 | 27.50 | 1.87 |
| Cl1 | 2 | 0.629 0.876 0.645 | 7 | 7.395 | -0.395 | 27.88 | 1.88 |
| Cl2 | 2 | 0.171 0.994 0.114 | 7 | 7.417 | -0.417 | 27.16 | 1.86 |
| Cl3 | 2 | 0.933 0.313 0.261 | 7 | 7.639 | -0.639 | 31.98 | 1.97 |
| Cl4 | 2 | 0.442 0.798 0.415 | 7 | 7.440 | -0.440 | 26.62 | 1.85 |
| Cl5 | 2 | 0.538 0.212 0.075 | 7 | 7.419 | -0.419 | 29.14 | 1.91 |
| Cl6 | 2 | 0.651 0.891 0.144 | 7 | 7.414 | -0.414 | 26.93 | 1.86 |
| Cl7 | 2 | 0.167 0.003 0.609 | 7 | 7.410 | -0.410 | 26.17 | 1.84 |
| Cl8 | 2 | 0.982 0.327 0.752 | 7 | 7.649 | -0.649 | 32.56 | 1.98 |
| Cl9 | 2 | 0.739 0.520 0.039 | 7 | 7.649 | -0.649 | 30.64 | 1.94 |
| Cl10 | 2 | 0.260 0.479 0.474 | 7 | 7.679 | -0.679 | 28.68 | 1.90 |

For an error bar the charges were found again in r²SCAN with lighter settings: 500 eV, a 2×1×1 mesh, a grid of 80×120×144 points and no rVV10.

```
* Integrated atomic properties
# Integrable properties 1 to 4
# Id   cp   ncp   Name  Z   mult     Volume            Pop             Lap          electrons
  1    1    1      Cl   17  --   1.87925707E+02  1.77917379E+01  2.61648633E+02  7.39502843E+00
  2    2    2      Cl   17  --   1.83313393E+02  1.68255269E+01  4.63494568E+01  7.41907349E+00
  3    3    3      Cl   17  --   2.15943915E+02  1.67192787E+01  1.34697215E+02  7.64837190E+00
  4    4    3      Cl   17  --   2.15943915E+02  1.67192787E+01  1.34697215E+02  7.64837190E+00
  5    5    4      Cl   17  --   1.79852517E+02  1.71166508E+01  7.81192633E+01  7.44294290E+00
  6    6    5      Cl   17  --   1.96820339E+02  1.74301847E+01 -7.35664826E+01  7.42110566E+00
  7    7    6      Cl   17  --   1.81537216E+02  1.83386167E+01 -2.39760794E+02  7.41392872E+00
  8    8    7      Cl   17  --   1.76645684E+02  1.67909767E+01 -1.83931091E+02  7.41311851E+00
  9    9    1      Cl   17  --   1.87925707E+02  1.77917379E+01  2.61648639E+02  7.39502843E+00
  10   10   2      Cl   17  --   1.83313393E+02  1.68255269E+01  4.63494570E+01  7.41907349E+00
  11   11   8      Cl   17  --   2.19867918E+02  1.70579960E+01 -8.99080413E+01  7.65789798E+00
  12   12   9      Cl   17  --   2.06905462E+02  1.71217985E+01  4.02255969E+00  7.64990292E+00
  13   13   5      Cl   17  --   1.96820339E+02  1.74301847E+01 -7.35664826E+01  7.42110566E+00
  14   14   4      Cl   17  --   1.79852517E+02  1.71166508E+01  7.81192633E+01  7.44294290E+00
  15   15   10     Cl   17  --   1.93805173E+02  1.71455678E+01 -1.57545208E+02  7.68106722E+00
  16   16   8      Cl   17  --   2.19867918E+02  1.70579960E+01 -8.99080420E+01  7.65789798E+00
  17   17   9      Cl   17  --   2.06905462E+02  1.71217985E+01  4.02255964E+00  7.64990292E+00
  18   18   10     Cl   17  --   1.93805173E+02  1.71455678E+01 -1.57545208E+02  7.68106722E+00
  19   19   7      Cl   17  --   1.76645684E+02  1.67909767E+01 -1.83931090E+02  7.41311851E+00
  20   20   6      Cl   17  --   1.81537216E+02  1.83386167E+01 -2.39760790E+02  7.41392872E+00
  21   21   11     Pt   78  --   9.63694295E+01  7.01243152E+03  1.13555026E+02  1.69373159E+01
  22   22   12     Pt   78  --   9.62264829E+01  7.01243067E+03  3.05181332E+02  1.69362260E+01
  23   23   13     Pb   82  --   1.56666384E+02  8.02302349E+01  1.56494542E+01  1.46188758E+01
  24   24   14     Pb   82  --   1.52641372E+02  6.33642599E+02 -4.29494323E+00  1.46321344E+01
  25   25   15     Pb   82  --   1.85461280E+02  7.60367240E+01 -8.48207117E-01  1.46697824E+01
  26   26   15     Pb   82  --   1.85461280E+02  7.60367240E+01 -8.48207117E-01  1.46697824E+01
  27   27   14     Pb   82  --   1.52641372E+02  6.33642599E+02 -4.29494269E+00  1.46321344E+01
  28   28   13     Pb   82  --   1.56666384E+02  8.02302349E+01  1.56494542E+01  1.46188758E+01
------------------------------------------------------------------------------------------------
  Sum                            5.06736863E+03  1.59493580E+04 -3.91569390E-08  2.72000002E+02
```

critic2 took 3.1 s, reading the grids included, with 16 threads (Intel(R) Xeon(R) Processor).

Then they were found with those settings in the hybrid HSE06.

```
       N       E                     dE             d eps       ncg     rms          rms(c)
DAV:   1    -0.116702289386E+03   -0.11670E+03   -0.16776E+01   780   0.425E+01    0.449E+00
DAV:   2    -0.116590191700E+03    0.11210E+00   -0.79179E-01   900   0.502E+00    0.402E+00
DAV:   3    -0.116455516648E+03    0.13468E+00   -0.18933E-01   780   0.403E+00    0.313E+00
DAV:   4    -0.116408049321E+03    0.47467E-01   -0.76782E-02   840   0.256E+00    0.247E+00
DAV:   5    -0.116390834728E+03    0.17215E-01   -0.24511E-02   780   0.149E+00    0.184E+00
DAV:   6    -0.116384526164E+03    0.63086E-02   -0.88030E-03   720   0.879E-01    0.137E+00
DAV:   7    -0.116382128534E+03    0.23976E-02   -0.33261E-03   720   0.512E-01    0.101E+00
DAV:   8    -0.116381157175E+03    0.97136E-03   -0.11864E-03   600   0.314E-01    0.754E-01
DAV:   9    -0.116380733314E+03    0.42386E-03   -0.49764E-04   480   0.207E-01    0.562E-01
DAV:  10    -0.116380537626E+03    0.19569E-03   -0.31277E-04   480   0.145E-01    0.419E-01
DAV:  11    -0.116380456100E+03    0.81525E-04   -0.26061E-04   480   0.101E-01    0.312E-01
DAV:  12    -0.116380425402E+03    0.30699E-04   -0.17992E-04   480   0.924E-02    0.233E-01
DAV:  13    -0.116380410903E+03    0.14499E-04   -0.11492E-04   450   0.891E-02    0.173E-01
DAV:  14    -0.116380406354E+03    0.45496E-05   -0.74479E-05   390   0.614E-02
   1 F= -.11638041E+03 E0= -.11638041E+03  d E =-.194246E-97
```

```
* Integrated atomic properties
# Integrable properties 1 to 4
# Id   cp   ncp   Name  Z   mult     Volume            Pop             Lap          electrons
  1    1    1      Cl   17  --   1.88101401E+02  1.77966772E+01  2.55421245E+02  7.40015218E+00
  2    2    2      Cl   17  --   1.83660508E+02  1.68328672E+01  4.53449941E+01  7.42621994E+00
  3    3    3      Cl   17  --   2.17049066E+02  1.67355299E+01  1.25996576E+02  7.66460444E+00
  4    4    3      Cl   17  --   2.17049068E+02  1.67355302E+01  1.25996635E+02  7.66460442E+00
  5    5    4      Cl   17  --   1.80182531E+02  1.71227768E+01  7.82106880E+01  7.44908411E+00
  6    6    5      Cl   17  --   1.97131404E+02  1.74366349E+01 -7.76298045E+01  7.42747870E+00
  7    7    6      Cl   17  --   1.81759559E+02  1.83448599E+01 -2.35561918E+02  7.42010523E+00
  8    8    7      Cl   17  --   1.76954949E+02  1.67970411E+01 -2.03998262E+02  7.41923660E+00
  9    9    1      Cl   17  --   1.88101397E+02  1.77966773E+01  2.55421593E+02  7.40015225E+00
  10   10   2      Cl   17  --   1.83660505E+02  1.68328672E+01  4.53448685E+01  7.42621995E+00
  11   11   8      Cl   17  --   2.21064541E+02  1.70749956E+01 -1.06077838E+02  7.67487656E+00
  12   12   9      Cl   17  --   2.07873817E+02  1.71377226E+01  1.74551131E+01  7.66558577E+00
  13   13   5      Cl   17  --   1.97131414E+02  1.74366351E+01 -7.76296448E+01  7.42747874E+00
  14   14   4      Cl   17  --   1.80182543E+02  1.71227768E+01  7.82106837E+01  7.44908413E+00
  15   15   10     Cl   17  --   1.94849044E+02  1.71622501E+01 -1.46354138E+02  7.69769018E+00
  16   16   8      Cl   17  --   2.21064545E+02  1.70749957E+01 -1.06077882E+02  7.67487668E+00
  17   17   9      Cl   17  --   2.07873843E+02  1.71377227E+01  1.74554910E+01  7.66558608E+00
  18   18   10     Cl   17  --   1.94849036E+02  1.71622501E+01 -1.46354524E+02  7.69769008E+00
  19   19   7      Cl   17  --   1.76954964E+02  1.67970410E+01 -2.03998348E+02  7.41923662E+00
  20   20   6      Cl   17  --   1.81759555E+02  1.83448598E+01 -2.35561596E+02  7.42010522E+00
  21   21   11     Pt   78  --   9.67677417E+01  7.01243306E+03  1.33010465E+02  1.69387068E+01
  22   22   12     Pt   78  --   9.66270100E+01  7.01243152E+03  3.57733766E+02  1.69368226E+01
  23   23   13     Pb   82  --   1.54462483E+02  8.01935585E+01 -1.78060745E+00  1.45822426E+01
  24   24   14     Pb   82  --   1.50542323E+02  6.33603596E+02  4.53882676E+00  1.45966681E+01
  25   25   15     Pb   82  --   1.83355254E+02  7.60051218E+01 -9.37156183E-01  1.46382917E+01
  26   26   15     Pb   82  --   1.83355282E+02  7.60051222E+01 -9.37151979E-01  1.46382919E+01
  27   27   14     Pb   82  --   1.50542336E+02  6.33603596E+02  4.53906667E+00  1.45966682E+01
  28   28   13     Pb   82  --   1.54462509E+02  8.01935581E+01 -1.78114082E+00  1.45822428E+01
------------------------------------------------------------------------------------------------
  Sum                            5.06736863E+03  1.59493518E+04 -2.01407213E-08  2.72000003E+02
```

The error bar is the root of the sum of the squares of the two changes in each element's mean. It covers the settings and the choice between these two functionals, and not the choice of how to divide space.

| Element | First run (e) | Lighter settings (e) | HSE06 (e) | ± |
| --- | --- | --- | --- | --- |
| Pt | +1.060 | +1.063 | +1.062 | 0.004 |
| Pb | +1.351 | +1.360 | +1.394 | 0.036 |
| Cl | -0.511 | -0.514 | -0.525 | 0.011 |

Hirshfeld's rule divides space otherwise. It shares the density at each point among the atoms in proportion to their free, neutral densities, and usually gives smaller charges. Here it was applied to the smooth valence density of the first run.

```
* Integrated atomic properties
# Integrable properties 1 to 4
# Id   cp   ncp   Name  Z   mult     Volume            Pop             Lap          electrons
  1    1    1      Cl   17  --   1.67842446E+02  1.72055970E+01 -3.82296573E-01  7.13503506E+00
  2    2    2      Cl   17  --   1.61909806E+02  1.66641948E+01 -5.08684648E-01  7.13098216E+00
  3    3    3      Cl   17  --   1.72627465E+02  1.71460540E+01 -9.38461351E-01  7.20503266E+00
  4    4    3      Cl   17  --   1.72627465E+02  1.71460540E+01 -9.38461351E-01  7.20503266E+00
  5    5    4      Cl   17  --   1.53579113E+02  1.68552652E+01 -5.67585922E-01  7.12576107E+00
  6    6    5      Cl   17  --   1.69577464E+02  1.65489193E+01 -4.55350430E-01  7.14524105E+00
  7    7    6      Cl   17  --   1.60428042E+02  1.67367661E+01 -4.06228918E-01  7.14638877E+00
  8    8    7      Cl   17  --   1.57026703E+02  1.68689400E+01 -5.24374033E-01  7.12130037E+00
  9    9    1      Cl   17  --   1.67842446E+02  1.72055970E+01 -3.82296573E-01  7.13503506E+00
  10   10   2      Cl   17  --   1.61909806E+02  1.66641948E+01 -5.08684648E-01  7.13098216E+00
  11   11   8      Cl   17  --   1.75102148E+02  1.69467432E+01 -9.38422643E-01  7.21727049E+00
  12   12   9      Cl   17  --   1.67922938E+02  1.95717985E+01 -9.38181163E-01  7.21932159E+00
  13   13   5      Cl   17  --   1.69577464E+02  1.65489193E+01 -4.55350430E-01  7.14524105E+00
  14   14   4      Cl   17  --   1.53579113E+02  1.68552652E+01 -5.67585922E-01  7.12576107E+00
  15   15   10     Cl   17  --   1.54448545E+02  1.76976271E+01 -1.03794035E+00  7.22220306E+00
  16   16   8      Cl   17  --   1.75102148E+02  1.69467432E+01 -9.38422643E-01  7.21727049E+00
  17   17   9      Cl   17  --   1.67922938E+02  1.95717985E+01 -9.38181163E-01  7.21932159E+00
  18   18   10     Cl   17  --   1.54448545E+02  1.76976271E+01 -1.03794035E+00  7.22220306E+00
  19   19   7      Cl   17  --   1.57026703E+02  1.68689400E+01 -5.24374033E-01  7.12130037E+00
  20   20   6      Cl   17  --   1.60428042E+02  1.67367661E+01 -4.06228919E-01  7.14638877E+00
  21   21   11     Pt   78  --   1.31529623E+02  3.92745802E+03  3.54848726E-01  1.76488415E+01
  22   22   12     Pt   78  --   1.29917156E+02  3.92745080E+03  3.64875664E-01  1.76417084E+01
  23   23   13     Pb   82  --   2.45884247E+02  7.50222819E+01  2.19602494E+00  1.55577794E+01
  24   24   14     Pb   82  --   2.37213354E+02  8.75711435E+01  2.19894804E+00  1.55814143E+01
  25   25   15     Pb   82  --   2.79398655E+02  8.76033413E+01  1.94269089E+00  1.55469945E+01
  26   26   15     Pb   82  --   2.79398655E+02  8.76033413E+01  1.94269089E+00  1.55469945E+01
  27   27   14     Pb   82  --   2.37213354E+02  8.75711435E+01  2.19894804E+00  1.55814143E+01
  28   28   13     Pb   82  --   2.45884247E+02  7.50222819E+01  2.19602494E+00  1.55577794E+01
------------------------------------------------------------------------------------------------
  Sum                            5.06736863E+03  8.69978616E+03  8.02680149E-08  2.71999999E+02
```

critic2 took 10.2 s, reading the grids included, with 16 threads (Intel(R) Xeon(R) Processor).

| Element | Valence | Mean N | Hirshfeld charge (e) | Bader charge (e) |
| --- | --- | --- | --- | --- |
| Pt | 18 | 17.645 | +0.355 | +1.060 |
| Pb | 16 | 15.562 | +0.438 | +1.351 |
| Cl | 7 | 7.167 | -0.167 | -0.511 |

The nominal charges are oxidation states that were assumed with the composition, and not calculated, so they need not be this structure's. Against them the mean Bader charges are Pt +1.06 for +4 (26%), Pb +1.35 for +2 (68%) and Cl -0.51 for -1 (51%).

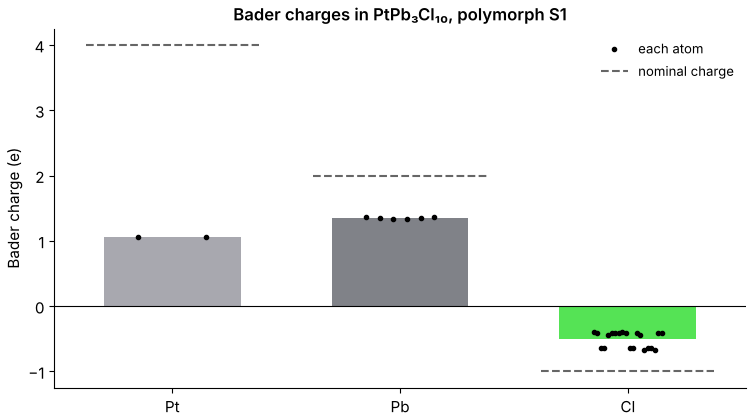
The Bader charge of each atom (dots) and each element's mean (bars), with the assumed nominal charges (dashed).

Neighbours are pairs with no third atom in the sphere that they span, and within 1.2 times either atom's nearest distance, with each distance scaled by the two covalent radii. A contact with under a fifth of the density of the densest one between the same elements is left out, as is one whose line dips twice. Along each pair's straight line the density of all electrons was interpolated, and its least value found. That lies close to the bond critical point of an unbent bond. It is low where closed shells touch, and higher where electrons are shared. Its place divides the distance into two radii.

| Pair | Distance (Å) | In the cell | Least density (e/Å³) | First radius (Å) | Second radius (Å) |
| --- | --- | --- | --- | --- | --- |
| Pt2–Cl4 | 2.322 | 2 | 0.684 | 1.14 | 1.18 |
| Pt1–Cl5 | 2.326 | 2 | 0.686 | 1.14 | 1.19 |
| Pt1–Cl6 | 2.328 | 2 | 0.685 | 1.14 | 1.19 |
| Pt2–Cl1 | 2.331 | 2 | 0.684 | 1.14 | 1.19 |
| Pt2–Cl7 | 2.333 | 2 | 0.677 | 1.14 | 1.19 |
| Pt1–Cl2 | 2.335 | 2 | 0.673 | 1.14 | 1.19 |
| Pb3–Cl3 | 2.714 | 2 | 0.318 | 1.33 | 1.38 |
| Pb3–Cl8 | 2.738 | 2 | 0.305 | 1.34 | 1.40 |
| Pb3–Cl9 | 2.803 | 2 | 0.267 | 1.37 | 1.43 |
| Pb2–Cl10 | 2.853 | 2 | 0.241 | 1.40 | 1.46 |
| Pb2–Cl3 | 2.876 | 2 | 0.227 | 1.41 | 1.47 |
| Pb1–Cl9 | 2.916 | 2 | 0.214 | 1.43 | 1.49 |
| Pb2–Cl1 | 2.920 | 2 | 0.216 | 1.43 | 1.49 |
| Pb1–Cl9 | 2.956 | 2 | 0.197 | 1.45 | 1.51 |
| Pb1–Cl8 | 2.956 | 2 | 0.194 | 1.45 | 1.51 |
| Pb1–Cl6 | 2.971 | 2 | 0.195 | 1.46 | 1.52 |
| Pb3–Cl10 | 2.981 | 2 | 0.188 | 1.46 | 1.52 |
| Pb1–Cl5 | 2.999 | 2 | 0.183 | 1.47 | 1.53 |
| Pb2–Cl10 | 3.008 | 2 | 0.177 | 1.47 | 1.53 |
| Pb2–Cl4 | 3.016 | 2 | 0.175 | 1.51 | 1.51 |
| Pb1–Cl3 | 3.085 | 2 | 0.148 | 1.54 | 1.54 |
| Pb2–Cl8 | 3.092 | 2 | 0.149 | 1.55 | 1.55 |
| Pb2–Cl7 | 3.093 | 2 | 0.153 | 1.52 | 1.58 |
| Pb1–Cl2 | 3.156 | 2 | 0.133 | 1.55 | 1.61 |
| Pb3–Cl4 | 3.169 | 2 | 0.122 | 1.62 | 1.55 |
| Pb2–Cl7 | 3.198 | 2 | 0.122 | 1.60 | 1.60 |
| Pb1–Cl2 | 3.213 | 2 | 0.121 | 1.61 | 1.61 |
| Pb3–Cl10 | 3.243 | 2 | 0.113 | 1.62 | 1.62 |

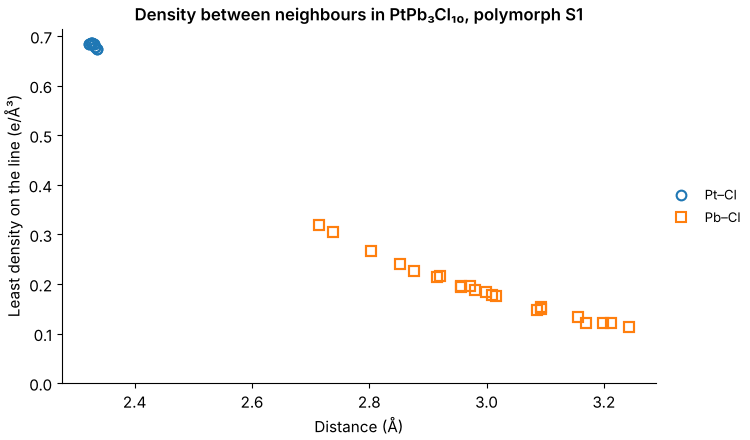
The least electron density on the straight line between each pair of neighbours, against their distance.

This is the density in e/Å³ along the densest contact of each pair of elements, against the share of the way from the first atom to the second.

| Share | Pt–Cl, 2.33 Å | Pb–Cl, 2.71 Å |
| --- | --- | --- |
| 0.15 | 42.5 | 24.7 |
| 0.20 | 14.2 | 10.7 |
| 0.25 | 6.59 | 4.46 |
| 0.30 | 3.14 | 1.91 |
| 0.35 | 1.6 | 0.903 |
| 0.40 | 0.967 | 0.504 |
| 0.45 | 0.733 | 0.35 |
| 0.50 | 0.688 | 0.319 |
| 0.55 | 0.757 | 0.372 |
| 0.60 | 0.921 | 0.507 |
| 0.65 | 1.18 | 0.743 |
| 0.70 | 1.51 | 1.1 |
| 0.75 | 1.85 | 1.58 |
| 0.80 | 2.5 | 2.05 |
| 0.85 | 7.42 | 3.77 |

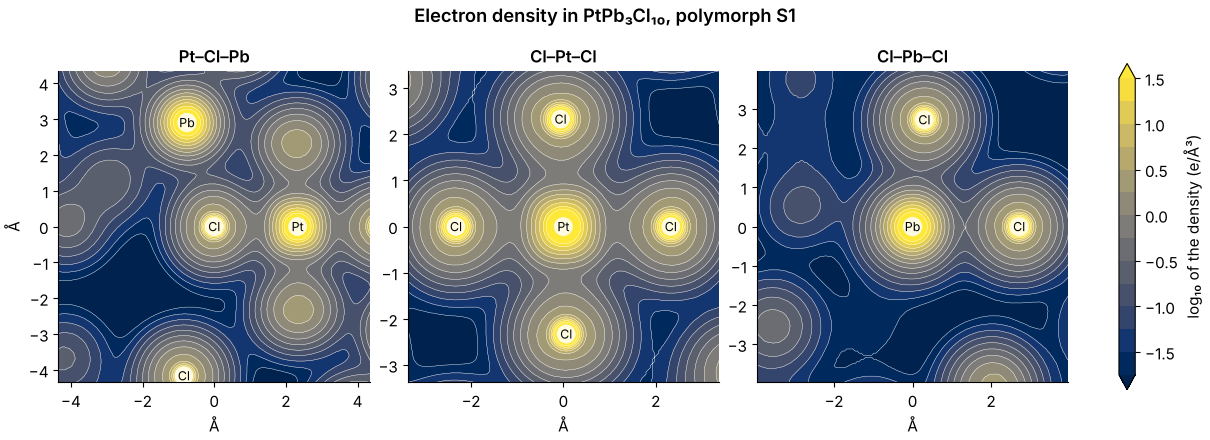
The density of all electrons in planes through Pt–Cl–Pb, Cl–Pt–Cl and Cl–Pb–Cl, with contours a quarter of a decade apart. Atoms within 0.35 Å of a plane are labelled.

The electron localisation function, ELF, is near 1 where electrons pair, 0.5 in a uniform gas, and near 0 between closed shells. It was found from the smooth valence orbitals on a grid of 40×60×70 points, so it is only qualitative near a nucleus, and means nothing inside the cores. These are its values along the same lines.

| Share | Pt–Cl | Pb–Cl |
| --- | --- | --- |
| 0.25 | 0.56 | 0.17 |
| 0.30 | 0.37 | 0.29 |
| 0.35 | 0.23 | 0.37 |
| 0.40 | 0.18 | 0.29 |
| 0.45 | 0.23 | 0.20 |
| 0.50 | 0.41 | 0.25 |
| 0.55 | 0.64 | 0.47 |
| 0.60 | 0.78 | 0.70 |
| 0.65 | 0.83 | 0.82 |
| 0.70 | 0.82 | 0.86 |
| 0.75 | 0.76 | 0.85 |

| Pair | Mean ELF where the density is least |
| --- | --- |
| Pt–Cl | 0.37 |
| Pb–Cl | 0.14 |

Its maxima above 0.6 that lie over 0.45 Å from every nucleus mark bonding pairs, lone pairs, or the closed outer shell of an anion or a cation. One this close to a heavy atom can lie inside its core. In a void with almost no density the function is unreliable. Those over 0.5 Å beyond the nearest atom's covalent radius aren't listed. This is the highest beside each site.

| Nearest site | ELF | Fractional position | Distance (Å) | Next nearest | Its distance (Å) |
| --- | --- | --- | --- | --- | --- |
| Cl7 | 0.92 | 0.825 0.000 0.329 | 0.74 | Pt2 | 2.66 |
| Cl1 | 0.92 | 0.650 0.933 0.686 | 0.78 | Pt2 | 2.61 |
| Cl6 | 0.92 | 0.300 0.050 0.829 | 0.79 | Pt1 | 2.62 |
| Cl2 | 0.92 | 0.800 0.017 0.829 | 0.74 | Pt1 | 2.57 |
| Cl4 | 0.92 | 0.400 0.817 0.357 | 0.79 | Pt2 | 2.67 |
| Cl5 | 0.92 | 0.475 0.800 0.857 | 0.79 | Pt1 | 2.63 |
| Cl9 | 0.90 | 0.625 0.533 0.029 | 0.79 | Cl9 | 2.75 |
| Cl8 | 0.90 | 0.900 0.383 0.757 | 0.74 | Pb3 | 2.99 |
| Cl3 | 0.90 | 0.875 0.250 0.257 | 0.76 | Cl7 | 2.94 |
| Cl10 | 0.89 | 0.375 0.467 0.443 | 0.78 | Pb3 | 2.55 |

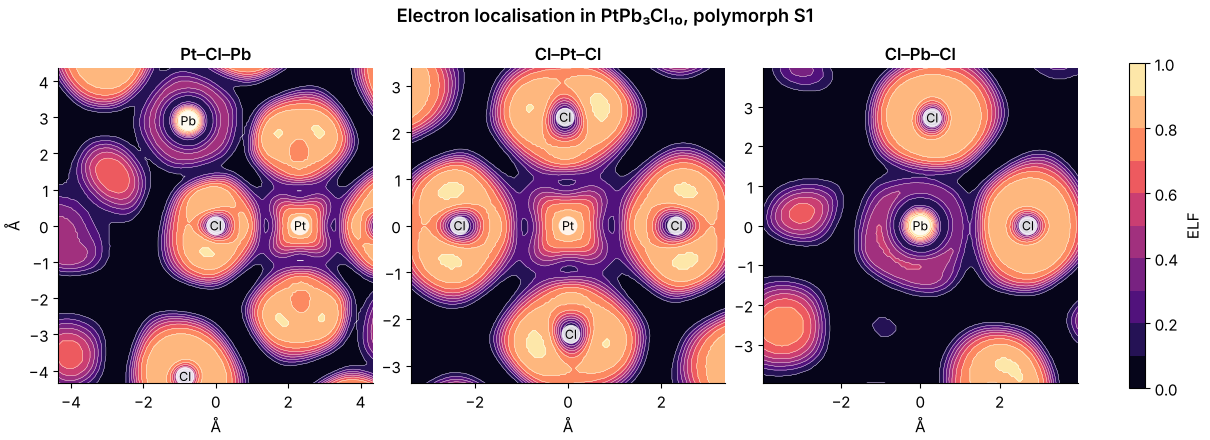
The electron localisation function of the valence electrons in planes through Pt–Cl–Pb, Cl–Pt–Cl and Cl–Pb–Cl. Atoms within 0.35 Å of a plane are labelled, and values inside their cores mean nothing. Any specks or ragged edges where the density is low are numerical noise.

VASP averages an electron's electrostatic energy in the smooth density over a small sphere round each nucleus. Between atoms of one element, a lower energy tends to bind the core electrons more tightly. It isn't a core level, which also feels exchange and correlation, and the true shape of the atom's own shells inside its sphere. So calculated core levels can split by more or less. These are VASP's values in eV, with the atoms in order of atomic number.

```
 average (electrostatic) potential at core
       1-151.4954       2-151.5544       3-151.1346       4-151.1346       5-151.8312
       6-151.3739       7-151.3588       8-151.7038       9-151.4954      10-151.5544
      11-151.0665      12-150.8311      13-151.3739      14-151.8312      15-151.0252
      16-151.0665      17-150.8311      18-151.0252      19-151.7038      20-151.3588
      21-100.9593      22-101.2141      23 -59.1534      24 -59.1776      25 -59.2246
      26 -59.2246      27 -59.1776      28 -59.1534
```

| Site | Energy at the core (eV) | Below the element's mean (eV) | Madelung potential of the Bader charges (V) | Of the nominal charges (V) |
| --- | --- | --- | --- | --- |
| Pt1 | -100.959 | -0.13 | -9.74 | -30.22 |
| Pt2 | -101.214 | +0.13 | -9.25 | -29.32 |
| Pb1 | -59.153 | -0.03 | -9.94 | -15.49 |
| Pb2 | -59.178 | -0.01 | -9.47 | -14.59 |
| Pb3 | -59.225 | +0.04 | -9.55 | -15.59 |
| Cl1 | -151.495 | +0.16 | +3.29 | +10.96 |
| Cl2 | -151.554 | +0.22 | +3.59 | +10.90 |
| Cl3 | -151.135 | -0.20 | +5.54 | +7.46 |
| Cl4 | -151.831 | +0.49 | +4.62 | +12.39 |
| Cl5 | -151.374 | +0.04 | +3.24 | +10.20 |
| Cl6 | -151.359 | +0.02 | +3.43 | +10.90 |
| Cl7 | -151.704 | +0.37 | +3.94 | +11.63 |
| Cl8 | -151.066 | -0.27 | +5.65 | +7.52 |
| Cl9 | -150.831 | -0.51 | +5.25 | +6.62 |
| Cl10 | -151.025 | -0.31 | +6.52 | +8.69 |

The Madelung potentials are Ewald sums over point charges at the other nuclei. A higher one binds electrons more tightly, but it leaves out the atom's own charge and the shapes of its neighbours, so it need not follow small shifts. Their energy, E = ½ Σ qV, is -2.62 eV per atom with the Bader charges and -10.99 with the nominal ones.

## Thermal expansion and heat capacity of polymorph S1

The phonons here are calculated in the learned interatomic potential that was used for the structure search.

A harmonic crystal doesn't expand. A real one does because its frequencies change with strain, so that straining it can lower the phonons' free energy at the cost of some elastic energy. Two routes are taken. The first expands to first order about the static structure, which gives every direction. The second finds the least of the free energy over several volumes, which also gives the bulk modulus against temperature, but it keeps the static shape of the cell at each volume. Neither includes the change of frequency that the phonons' own amplitudes bring.

### Polymorph S1

The structure (P-1, 28 atoms) was taken from DFT and relaxed again in the learned potential, since phonons need a structure at rest in the forces that are used. Its volume went from 26.818 to 26.373 Å³ per atom, a change of −1.7%, and the furthest that an atom moved within the cell was 0.034 Å. The conventional cell is then a = 6.590, b = 9.790 and c = 11.656 Å, with α = 89.8°, β = 79.8° and γ = 86.2°.

The force constants come from moving each of the 28 atoms of the primitive cell by ±0.02 Å along three axes, in a supercell of 224 atoms whose shortest repeat is 18.3 Å. On a mesh of 12×8×6 wave vectors, which avoids Γ, the frequencies reach 10.63 THz and average 4.52 THz. As interpolated, the lowest is imaginary, at 0.30i THz, and the 0.09% of the modes that are imaginary or under 0.1 THz are left out of every sum.

The softest interpolated modes were calculated again in supercells that hold their wave vectors, which are given in the conventional cell's reciprocal axes.

| q | Atoms in the supercell | Lowest mode as interpolated (THz) | Calculated directly (THz) |
| --- | --- | --- | --- |
| (−1/6, −1/12, 1/12) | 336 | 0.32i | 0.36 |
| (0, 0, 1/2) | 56 | 0.27i | 0.45 |

The mesh's modes are spread as follows, per atom of the crystal. Each mode is divided among the elements by their shares of its kinetic energy.

| Frequency (THz) | All | Cl | Pt | Pb |
| --- | --- | --- | --- | --- |
| 0.00 to 0.35 | 0.0089 | 0.0022 | 0.0010 | 0.0058 |
| 0.35 to 0.71 | 0.0587 | 0.0124 | 0.0045 | 0.0418 |
| 0.71 to 1.06 | 0.1705 | 0.0299 | 0.0117 | 0.1289 |
| 1.06 to 1.42 | 0.2001 | 0.0550 | 0.0190 | 0.1261 |
| 1.42 to 1.77 | 0.1856 | 0.0620 | 0.0254 | 0.0983 |
| 1.77 to 2.13 | 0.2124 | 0.0982 | 0.0274 | 0.0868 |
| 2.13 to 2.48 | 0.1560 | 0.0587 | 0.0208 | 0.0765 |
| 2.48 to 2.83 | 0.0234 | 0.0170 | 0.0015 | 0.0049 |
| 2.83 to 3.19 | 0.0853 | 0.0743 | 0.0010 | 0.0099 |
| 3.19 to 3.54 | 0.1262 | 0.1132 | 0.0008 | 0.0123 |
| 3.54 to 3.90 | 0.1203 | 0.1097 | 0.0011 | 0.0095 |
| 3.90 to 4.25 | 0.1207 | 0.1132 | 0.0018 | 0.0057 |
| 4.25 to 4.60 | 0.1460 | 0.1397 | 0.0032 | 0.0030 |
| 4.60 to 4.96 | 0.1498 | 0.1447 | 0.0025 | 0.0026 |
| 4.96 to 5.31 | 0.1763 | 0.1662 | 0.0044 | 0.0057 |
| 5.31 to 5.67 | 0.2214 | 0.2012 | 0.0133 | 0.0068 |
| 5.67 to 6.02 | 0.1525 | 0.1382 | 0.0084 | 0.0060 |
| 6.02 to 6.38 | 0.0921 | 0.0865 | 0.0030 | 0.0027 |
| 6.38 to 6.73 | 0.0966 | 0.0911 | 0.0030 | 0.0026 |
| 6.73 to 7.08 | 0.0667 | 0.0607 | 0.0006 | 0.0054 |
| 9.56 to 9.92 | 0.0718 | 0.0714 | 0.0004 | 0.0000 |
| 9.92 to 10.27 | 0.1856 | 0.1533 | 0.0322 | 0.0002 |
| 10.27 to 10.63 | 0.1711 | 0.1437 | 0.0272 | 0.0002 |

#### Heat capacity and entropy

With x = hν/kT, a mode adds k·x²eˣ/(eˣ − 1)² to the heat capacity, k[x/(eˣ − 1) − ln(1 − e⁻ˣ)] to the entropy, and hν/2 + kT ln(1 − e⁻ˣ) to the free energy. These are averaged over the mesh, and given per atom. The mean square frequency is 28.86 THz², which corresponds to a Debye temperature of (h/k)·√(5⟨ν²⟩/3) = 333 K.

| T (K) | Free energy (meV) | Energy (meV) | Entropy (k) | Cv (k) | Cv (J/(g K)) |
| --- | --- | --- | --- | --- | --- |
| 0 | 28.07 | 28.07 | 0.0000 | 0.0000 | 0.0000 |
| 30 | 27.68 | 28.80 | 0.4320 | 0.6989 | 0.0695 |
| 40 | 27.21 | 29.51 | 0.6689 | 0.9581 | 0.0952 |
| 50 | 26.53 | 30.44 | 0.9089 | 1.1984 | 0.1191 |
| 75 | 23.93 | 33.59 | 1.4937 | 1.6925 | 0.1682 |
| 100 | 20.13 | 37.63 | 2.0311 | 2.0388 | 0.2026 |
| 125 | 15.22 | 42.29 | 2.5133 | 2.2777 | 0.2264 |
| 150 | 9.33 | 47.39 | 2.9442 | 2.4442 | 0.2429 |
| 200 | −4.99 | 58.41 | 3.6784 | 2.6484 | 0.2632 |
| 250 | −22.18 | 70.08 | 4.2826 | 2.7605 | 0.2744 |
| 300 | −41.76 | 82.13 | 4.7923 | 2.8273 | 0.2810 |
| 350 | −63.37 | 94.41 | 5.2315 | 2.8697 | 0.2852 |
| 400 | −86.76 | 106.84 | 5.6167 | 2.8983 | 0.2881 |
| 450 | −111.71 | 119.38 | 5.9593 | 2.9183 | 0.2900 |
| 500 | −138.07 | 131.98 | 6.2676 | 2.9329 | 0.2915 |
| 600 | −194.46 | 157.35 | 6.8042 | 2.9522 | 0.2934 |
| 700 | −255.10 | 182.84 | 7.2602 | 2.9640 | 0.2946 |
| 800 | −319.41 | 208.42 | 7.6565 | 2.9717 | 0.2954 |
| 900 | −386.93 | 234.05 | 8.0069 | 2.9771 | 0.2959 |
| 1000 | −457.30 | 259.72 | 8.3208 | 2.9809 | 0.2963 |

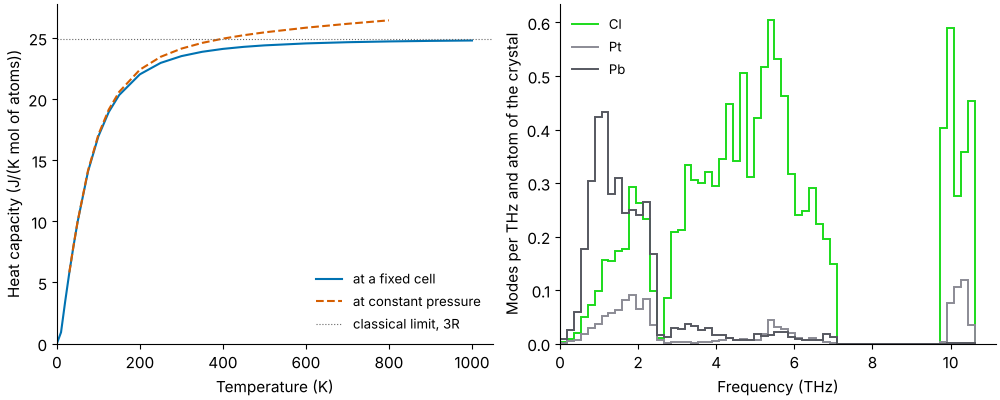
The lattice's heat capacity in S1 (left), and the density of the phonons from which it comes, divided among the elements by their shares of each mode's kinetic energy (right). The curve at constant pressure ends before the strain from warming passes 1.7% in the mean or 3% in one direction.

#### Stiffness

The cell was strained by ±0.6% in each of the six Voigt directions, with shears as engineering strains, and its atoms were relaxed each time. x, y and z are the Cartesian axes in which the conventional cell's unit vectors are a = (1.000, −0.002, −0.003), b = (0.067, 0.998, −0.004), c = (0.181, −0.004, 0.984). Stresses are in GPa, and positive in tension.

| Strain | xx | yy | zz | yz | xz | xy | Energy (meV/atom) | Largest shift (Å) |
| --- | --- | --- | --- | --- | --- | --- | --- | --- |
| +xx | 0.219 | 0.150 | 0.087 | −0.001 | 0.000 | 0.019 | 0.111 | 0.014 |
| −xx | −0.228 | −0.156 | −0.092 | 0.001 | 0.000 | −0.020 | 0.114 | 0.014 |
| +yy | 0.149 | 0.305 | 0.081 | 0.002 | −0.015 | −0.009 | 0.154 | 0.013 |
| −yy | −0.156 | −0.319 | −0.086 | −0.002 | 0.016 | 0.010 | 0.158 | 0.014 |
| +zz | 0.086 | 0.081 | 0.242 | 0.002 | 0.004 | −0.006 | 0.123 | 0.017 |
| −zz | −0.093 | −0.087 | −0.263 | −0.004 | −0.006 | 0.006 | 0.130 | 0.017 |
| +yz | −0.002 | 0.001 | 0.003 | 0.045 | −0.005 | −0.010 | 0.024 | 0.010 |
| −yz | 0.001 | −0.002 | −0.003 | −0.045 | 0.006 | 0.010 | 0.024 | 0.011 |
| +xz | −0.001 | −0.016 | 0.004 | −0.005 | 0.047 | −0.003 | 0.025 | 0.010 |
| −xz | −0.001 | 0.015 | −0.006 | 0.005 | −0.047 | 0.003 | 0.025 | 0.011 |
| +xy | 0.019 | −0.011 | −0.007 | −0.010 | −0.003 | 0.086 | 0.044 | 0.012 |
| −xy | −0.021 | 0.008 | 0.006 | 0.010 | 0.003 | −0.086 | 0.044 | 0.013 |

Each column of the stiffness is the difference between two such stresses over 0.012. So C₁₁ = (0.219 − (−0.228))/0.012 = 37.3 GPa. Making the matrix symmetric and giving it the relaxed structure's symmetry changes no entry by more than 0.1 GPa.

| C (GPa) | xx | yy | zz | yz | xz | xy |
| --- | --- | --- | --- | --- | --- | --- |
| xx | 37.3 | 25.4 | 14.9 | −0.2 | 0.0 | 3.3 |
| yy | 25.4 | 52.0 | 14.0 | 0.3 | −2.6 | −1.6 |
| zz | 14.9 | 14.0 | 42.1 | 0.5 | 0.9 | −1.0 |
| yz | −0.2 | 0.3 | 0.5 | 7.4 | −0.9 | −1.7 |
| xz | 0.0 | −2.6 | 0.9 | −0.9 | 7.8 | −0.5 |
| xy | 3.3 | −1.6 | −1.0 | −1.7 | −0.5 | 14.3 |

Its least eigenvalue is 6.2 GPa, so it resists every strain. Its inverse is the compliance S, and one over the sum of S's upper left nine entries is the static bulk modulus under even pressure, 25.8 GPa.

#### Grüneisen parameters

The force constants were calculated again in each of the twelve strained cells. A mode with eigenvector e and angular frequency ω then has γᵢ = −⟨e|∂D/∂εᵢ|e⟩/(2ω²) = −∂ln ω/∂εᵢ, where D is the dynamical matrix, and its volume parameter is the mean of γ along x, y and z. The optical modes at Γ are these. Modes within 0.005 THz share their mean. No separate long-range electric term is added to the phonons, so the splitting of longitudinal from transverse optical modes is missing at Γ and rough near it.

| Mode | THz | Mostly | γ xx | γ yy | γ zz | γ volume |
| --- | --- | --- | --- | --- | --- | --- |
| 4 | 0.71 | Pb 57% | 2.31 | 1.98 | 2.85 | 2.38 |
| 5 | 0.83 | Pb 75% | 1.69 | 2.75 | 1.80 | 2.08 |
| 6 | 0.93 | Pb 88% | 1.84 | 0.48 | 1.29 | 1.20 |
| 7 | 1.05 | Pb 94% | 0.57 | −0.21 | 3.17 | 1.18 |
| 8 | 1.06 | Cl 37% | 1.93 | 2.62 | −0.17 | 1.46 |
| 9 | 1.15 | Pb 66% | 0.70 | 0.58 | −0.35 | 0.31 |
| 10 | 1.22 | Pb 57% | 3.50 | 6.02 | 1.70 | 3.74 |
| 11 | 1.24 | Pb 89% | 2.87 | 3.16 | 1.22 | 2.42 |
| 12 | 1.30 | Pb 53% | 2.84 | 5.32 | 2.23 | 3.46 |
| 13 | 1.35 | Cl 67% | 1.43 | 0.91 | −0.56 | 0.59 |
| 14 | 1.41 | Pb 83% | 1.89 | 1.18 | 2.99 | 2.02 |
| 15 | 1.45 | Pb 81% | 1.44 | 2.60 | 1.57 | 1.87 |
| 16 | 1.49 | Pb 88% | 2.30 | 2.02 | 1.12 | 1.81 |
| 17 | 1.53 | Pb 69% | 0.82 | 0.57 | 2.41 | 1.27 |
| 18 | 1.65 | Cl 43% | 2.71 | 3.88 | 2.42 | 3.00 |
| 19 | 1.77 | Cl 67% | 0.82 | 1.63 | 2.55 | 1.67 |
| 20 | 1.83 | Cl 47% | 1.68 | 1.60 | 3.92 | 2.40 |
| 21 | 1.91 | Cl 68% | 1.68 | 1.30 | 1.91 | 1.63 |
| 22 | 2.02 | Pb 39% | 1.77 | 2.87 | 2.43 | 2.36 |
| 23 | 2.05 | Pb 52% | 0.55 | 0.96 | 3.60 | 1.71 |
| 24 | 2.19 | Cl 60% | 0.93 | 1.93 | 0.91 | 1.26 |
| 25 | 2.24 | Pt 38% | 1.64 | 1.82 | 2.96 | 2.14 |
| 26 | 2.33 | Pb 69% | 0.61 | 1.72 | 2.03 | 1.46 |
| 27 | 2.41 | Pb 65% | 1.78 | 2.29 | 1.32 | 1.80 |
| 28 | 2.48 | Pb 82% | 1.58 | 1.96 | 0.72 | 1.42 |
| 29 | 2.76 | Cl 79% | 0.70 | 1.71 | 1.46 | 1.29 |
| 30 | 2.78 | Cl 91% | 2.37 | 3.19 | 2.56 | 2.71 |
| 31 | 3.23 | Cl 91% | 1.08 | 2.29 | 2.16 | 1.84 |
| 32 | 3.34 | Cl 81% | 0.38 | 2.31 | 1.68 | 1.46 |
| 33 | 3.38 | Cl 94% | 1.75 | 2.55 | 1.42 | 1.91 |
| 34 | 3.44 | Cl 94% | 0.87 | 1.97 | 1.86 | 1.57 |
| 35 | 3.53 | Cl 83% | 1.26 | 2.97 | 1.28 | 1.84 |
| 36 | 3.60 | Cl 95% | 1.24 | 2.28 | 1.40 | 1.64 |
| 37 | 3.72 | Cl 89% | 0.41 | 2.42 | 0.34 | 1.06 |
| 38 | 3.78 | Cl 93% | 1.31 | 1.76 | 1.32 | 1.47 |
| 39 | 3.81 | Cl 91% | 0.80 | 1.56 | 1.58 | 1.31 |
| 40 | 4.01 | Cl 96% | 0.81 | 2.00 | 0.38 | 1.06 |
| 41 | 4.23 | Cl 96% | 0.29 | 0.91 | 1.00 | 0.73 |
| 42 | 4.25 | Cl 98% | 1.68 | 2.67 | 0.99 | 1.78 |
| 43 | 4.31 | Cl 99% | 0.99 | 2.30 | 0.87 | 1.39 |
| 44 | 4.34 | Cl 96% | 0.64 | 1.80 | 0.64 | 1.03 |
| 45 | 4.49 | Cl 96% | 1.02 | 2.38 | 1.11 | 1.50 |
| 46 | 4.58 | Cl 97% | 0.52 | 0.26 | 1.24 | 0.67 |
| 47 | 4.65 | Cl 96% | 0.58 | 0.79 | 1.18 | 0.85 |
| 48 | 4.71 | Cl 99% | 0.70 | 1.10 | 0.56 | 0.79 |
| 49 | 4.76 | Cl 99% | 0.68 | 0.77 | 0.71 | 0.72 |
| 50 | 4.90 | Cl 90% | 1.36 | 1.66 | 0.63 | 1.22 |
| 51 | 4.99 | Cl 98% | 0.90 | 0.47 | 1.25 | 0.87 |
| 52 | 5.13 | Cl 94% | 0.88 | 0.69 | 1.04 | 0.87 |
| 53 | 5.26 | Cl 97% | 0.83 | 0.90 | 0.66 | 0.80 |
| 54 | 5.29 | Cl 93% | 0.61 | 0.81 | 0.60 | 0.67 |
| 55 | 5.32 | Cl 84% | 0.69 | 0.74 | 0.14 | 0.52 |
| 56 | 5.40 | Cl 84% | 0.78 | 0.77 | 0.83 | 0.79 |
| 57 | 5.40 | Cl 99% | 0.78 | 0.77 | 0.83 | 0.79 |
| 58 | 5.43 | Cl 95% | 0.66 | 0.91 | 0.22 | 0.59 |
| 59 | 5.44 | Cl 81% | 0.63 | 0.52 | 0.81 | 0.65 |
| 60 | 5.63 | Cl 91% | 0.93 | 1.24 | 0.34 | 0.84 |
| 61 | 5.74 | Cl 92% | 1.33 | 1.03 | 0.42 | 0.93 |
| 62 | 5.75 | Cl 94% | 1.17 | 1.13 | 0.55 | 0.95 |
| 63 | 5.76 | Cl 94% | 0.58 | 0.86 | 0.08 | 0.51 |
| 64 | 5.94 | Cl 85% | −0.05 | 0.37 | 0.37 | 0.23 |
| 65 | 6.05 | Cl 96% | 1.32 | 0.90 | 0.75 | 0.99 |
| 66 | 6.08 | Cl 88% | 0.26 | 0.49 | 0.75 | 0.50 |
| 67 | 6.20 | Cl 98% | 1.01 | 0.63 | 1.21 | 0.95 |
| 68 | 6.32 | Cl 92% | 0.56 | 0.68 | 0.50 | 0.58 |
| 69 | 6.43 | Cl 95% | 1.18 | 0.85 | 0.48 | 0.84 |
| 70 | 6.50 | Cl 93% | 0.52 | 0.69 | 0.31 | 0.50 |
| 71 | 6.65 | Cl 95% | 0.71 | 0.76 | 0.49 | 0.65 |
| 72 | 6.94 | Cl 94% | 1.33 | 0.81 | −0.02 | 0.71 |
| 73 | 9.77 | Cl 100% | 0.40 | 0.27 | 0.17 | 0.28 |
| 74 | 9.83 | Cl 100% | 0.27 | 0.26 | 0.34 | 0.29 |
| 75 | 9.90 | Cl 71% | 0.51 | 0.22 | 0.12 | 0.28 |
| 76 | 9.97 | Cl 100% | 0.32 | 0.50 | 0.29 | 0.37 |
| 77 | 9.99 | Cl 100% | 0.34 | 0.48 | 0.34 | 0.39 |
| 78 | 10.04 | Cl 72% | 0.47 | 0.20 | 0.33 | 0.33 |
| 79 | 10.17 | Cl 72% | 0.55 | 0.79 | 0.23 | 0.52 |
| 80 | 10.25 | Cl 72% | 0.40 | 0.50 | 0.32 | 0.41 |
| 81 | 10.39 | Cl 72% | 0.37 | 0.54 | 0.28 | 0.40 |
| 82 | 10.46 | Cl 73% | 0.45 | 0.44 | 0.50 | 0.46 |
| 83 | 10.47 | Cl 100% | 0.33 | 0.43 | 0.31 | 0.36 |
| 84 | 10.51 | Cl 100% | 0.42 | 0.51 | 0.34 | 0.42 |

Over the whole mesh, with the branches numbered by frequency at each wave vector:

| Branch | Range (THz) | Mean γ | Its standard deviation | Heat capacity at 300 K (k) | Mostly |
| --- | --- | --- | --- | --- | --- |
| 1 | 0.30i to 0.73 | 2.28 | 2.73 | 0.927 | Pb 73% |
| 2 | 0.13 to 0.84 | 2.10 | 0.95 | 0.999 | Pb 71% |
| 3 | 0.21 to 0.91 | 2.03 | 0.88 | 0.999 | Pb 73% |
| 4 | 0.65 to 0.96 | 2.29 | 0.75 | 0.998 | Pb 75% |
| 5 | 0.75 to 1.01 | 2.17 | 0.61 | 0.998 | Pb 78% |
| 6 | 0.90 to 1.06 | 1.70 | 0.53 | 0.998 | Pb 75% |
| 7 | 0.96 to 1.11 | 1.40 | 0.42 | 0.998 | Pb 72% |
| 8 | 1.04 to 1.17 | 1.37 | 0.52 | 0.997 | Pb 71% |
| 9 | 1.06 to 1.24 | 1.43 | 0.61 | 0.997 | Pb 68% |
| 10 | 1.13 to 1.34 | 1.66 | 0.64 | 0.997 | Pb 61% |
| 11 | 1.17 to 1.40 | 1.68 | 0.48 | 0.997 | Pb 58% |
| 12 | 1.22 to 1.46 | 1.82 | 0.43 | 0.996 | Pb 58% |
| 13 | 1.31 to 1.54 | 1.75 | 0.38 | 0.996 | Pb 54% |
| 14 | 1.38 to 1.59 | 1.89 | 0.37 | 0.995 | Pb 58% |
| 15 | 1.44 to 1.66 | 1.88 | 0.41 | 0.995 | Pb 57% |
| 16 | 1.47 to 1.73 | 2.18 | 0.44 | 0.994 | Pb 50% |
| 17 | 1.57 to 1.80 | 2.11 | 0.41 | 0.994 | Pb 49% |
| 18 | 1.66 to 1.86 | 2.02 | 0.39 | 0.993 | Pb 46% |
| 19 | 1.74 to 1.91 | 2.07 | 0.35 | 0.993 | Cl 43% |
| 20 | 1.80 to 1.97 | 1.92 | 0.35 | 0.992 | Cl 47% |
| 21 | 1.84 to 2.02 | 1.65 | 0.28 | 0.992 | Cl 55% |
| 22 | 1.91 to 2.10 | 1.79 | 0.35 | 0.991 | Cl 46% |
| 23 | 2.00 to 2.17 | 1.75 | 0.30 | 0.991 | Pb 45% |
| 24 | 2.04 to 2.24 | 1.78 | 0.27 | 0.990 | Pb 44% |
| 25 | 2.09 to 2.29 | 1.70 | 0.24 | 0.990 | Cl 43% |
| 26 | 2.14 to 2.38 | 1.72 | 0.26 | 0.989 | Pb 50% |
| 27 | 2.22 to 2.45 | 1.44 | 0.23 | 0.989 | Pb 58% |
| 28 | 2.26 to 2.62 | 1.69 | 0.21 | 0.988 | Pb 50% |
| 29 | 2.70 to 2.93 | 2.02 | 0.53 | 0.983 | Cl 87% |
| 30 | 2.79 to 3.18 | 1.61 | 0.52 | 0.981 | Cl 85% |
| 31 | 2.98 to 3.26 | 1.82 | 0.33 | 0.979 | Cl 90% |
| 32 | 3.04 to 3.34 | 1.81 | 0.20 | 0.978 | Cl 89% |
| 33 | 3.22 to 3.43 | 1.53 | 0.26 | 0.977 | Cl 90% |
| 34 | 3.35 to 3.52 | 1.52 | 0.34 | 0.975 | Cl 89% |
| 35 | 3.42 to 3.62 | 1.64 | 0.25 | 0.974 | Cl 92% |
| 36 | 3.50 to 3.76 | 1.60 | 0.25 | 0.972 | Cl 91% |
| 37 | 3.64 to 3.91 | 1.53 | 0.22 | 0.970 | Cl 91% |
| 38 | 3.73 to 4.00 | 1.37 | 0.28 | 0.969 | Cl 90% |
| 39 | 3.80 to 4.09 | 1.41 | 0.24 | 0.967 | Cl 93% |
| 40 | 3.98 to 4.21 | 1.31 | 0.23 | 0.965 | Cl 94% |
| 41 | 4.06 to 4.34 | 1.23 | 0.20 | 0.963 | Cl 94% |
| 42 | 4.11 to 4.38 | 1.16 | 0.18 | 0.962 | Cl 96% |
| 43 | 4.24 to 4.41 | 0.95 | 0.22 | 0.961 | Cl 95% |
| 44 | 4.35 to 4.52 | 0.96 | 0.15 | 0.959 | Cl 96% |
| 45 | 4.43 to 4.65 | 0.94 | 0.17 | 0.957 | Cl 96% |
| 46 | 4.56 to 4.75 | 0.81 | 0.16 | 0.955 | Cl 97% |
| 47 | 4.62 to 4.78 | 0.81 | 0.14 | 0.954 | Cl 97% |
| 48 | 4.71 to 4.82 | 0.83 | 0.09 | 0.953 | Cl 98% |
| 49 | 4.76 to 4.95 | 0.91 | 0.09 | 0.952 | Cl 97% |
| 50 | 4.85 to 5.07 | 0.94 | 0.17 | 0.949 | Cl 94% |
| 51 | 4.94 to 5.13 | 1.04 | 0.12 | 0.948 | Cl 95% |
| 52 | 4.98 to 5.21 | 0.89 | 0.12 | 0.946 | Cl 94% |
| 53 | 5.14 to 5.27 | 0.92 | 0.13 | 0.944 | Cl 95% |
| 54 | 5.21 to 5.34 | 0.87 | 0.12 | 0.943 | Cl 94% |
| 55 | 5.26 to 5.39 | 0.79 | 0.12 | 0.942 | Cl 92% |
| 56 | 5.31 to 5.44 | 0.78 | 0.15 | 0.940 | Cl 92% |
| 57 | 5.36 to 5.50 | 0.79 | 0.12 | 0.939 | Cl 89% |
| 58 | 5.41 to 5.55 | 0.83 | 0.12 | 0.938 | Cl 90% |
| 59 | 5.44 to 5.61 | 0.79 | 0.17 | 0.937 | Cl 91% |
| 60 | 5.54 to 5.67 | 0.78 | 0.17 | 0.936 | Cl 91% |
| 61 | 5.60 to 5.76 | 0.73 | 0.20 | 0.934 | Cl 91% |
| 62 | 5.68 to 5.79 | 0.69 | 0.17 | 0.933 | Cl 90% |
| 63 | 5.72 to 5.98 | 0.60 | 0.13 | 0.931 | Cl 90% |
| 64 | 5.79 to 6.05 | 0.65 | 0.14 | 0.929 | Cl 90% |
| 65 | 5.86 to 6.11 | 0.70 | 0.15 | 0.927 | Cl 92% |
| 66 | 5.96 to 6.23 | 0.80 | 0.15 | 0.924 | Cl 93% |
| 67 | 6.12 to 6.34 | 0.78 | 0.06 | 0.921 | Cl 95% |
| 68 | 6.23 to 6.51 | 0.69 | 0.10 | 0.917 | Cl 94% |
| 69 | 6.37 to 6.62 | 0.72 | 0.09 | 0.915 | Cl 95% |
| 70 | 6.51 to 6.68 | 0.65 | 0.07 | 0.912 | Cl 94% |
| 71 | 6.66 to 6.92 | 0.48 | 0.11 | 0.907 | Cl 91% |
| 72 | 6.84 to 7.02 | 0.59 | 0.12 | 0.903 | Cl 92% |
| 73 | 9.76 to 9.79 | 0.31 | 0.01 | 0.819 | Cl 100% |
| 74 | 9.80 to 9.84 | 0.27 | 0.01 | 0.817 | Cl 100% |
| 75 | 9.91 to 9.99 | 0.36 | 0.02 | 0.813 | Cl 93% |
| 76 | 9.96 to 10.02 | 0.37 | 0.01 | 0.812 | Cl 97% |
| 77 | 9.98 to 10.10 | 0.32 | 0.04 | 0.811 | Cl 80% |
| 78 | 10.01 to 10.21 | 0.37 | 0.09 | 0.808 | Cl 73% |
| 79 | 10.17 to 10.28 | 0.44 | 0.10 | 0.804 | Cl 72% |
| 80 | 10.24 to 10.37 | 0.41 | 0.02 | 0.802 | Cl 72% |
| 81 | 10.33 to 10.43 | 0.40 | 0.02 | 0.799 | Cl 73% |
| 82 | 10.42 to 10.47 | 0.41 | 0.03 | 0.796 | Cl 85% |
| 83 | 10.45 to 10.52 | 0.39 | 0.02 | 0.795 | Cl 88% |
| 84 | 10.51 to 10.63 | 0.46 | 0.01 | 0.792 | Cl 99% |

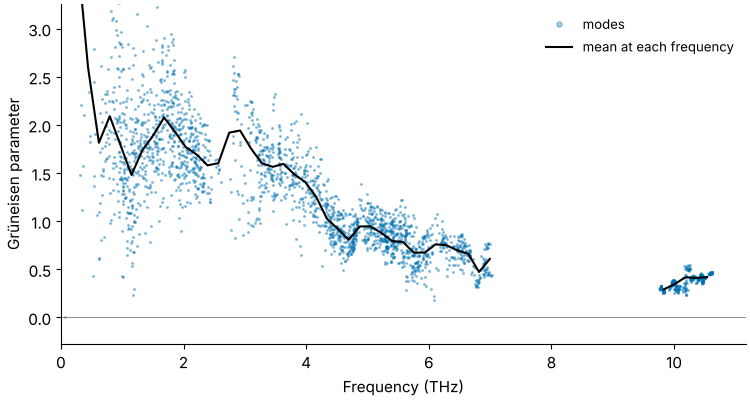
The volume Grüneisen parameters of 2,500 modes of S1 picked at random from the mesh, of which 18 lie outside the plot. A positive one softens as the crystal swells. Modes with a negative one hold 0.0% of the heat capacity at 300 K.

#### Expansion to first order

Warming at a fixed cell builds up a thermal pressure, positive in compression, whose slope with temperature is Σ c·γᵢ/V over the modes, where c is a mode's heat capacity. Letting the cell yield turns that into α = S·Σ c·γ/V. At 300 K, Cv = 2.8273 k per atom and V = 26.373 Å³ per atom, so Cv/V = 1.4801 MPa/K.

| Direction | γ, weighted by heat capacity | Thermal pressure's slope (MPa/K) | α (10⁻⁶/K) |
| --- | --- | --- | --- |
| xx | 1.097 | 1.624 | 14.05 |
| yy | 1.486 | 2.200 | 29.21 |
| zz | 1.127 | 1.668 | 24.65 |
| yz | 0.011 | 0.016 | 0.05 |
| xz | 0.016 | 0.024 | 9.74 |
| xy | −0.049 | −0.073 | −2.97 |

The first three add up to a volume coefficient of 67.9×10⁻⁶/K, and the shears are engineering strains. The tensor's principal values are 12.0, 26.5, 29.4×10⁻⁶/K. Zero-point motion alone swells the static cell by 0.54% in volume. The heat capacity at constant pressure adds T·V·α·C·α, which is 0.0737 k per atom at 300 K.

| T (K) | γ = αBV/Cv | α along a (10⁻⁶/K) | along b | along c | α volume | Volume over the static one (%) | Cp (J/(K mol of atoms)) |
| --- | --- | --- | --- | --- | --- | --- | --- |
| 30 | 1.759 | 6.93 | 8.52 | 8.78 | 24.93 | 0.574 | 5.819 |
| 40 | 1.677 | 7.76 | 12.15 | 12.20 | 32.59 | 0.603 | 7.984 |
| 50 | 1.596 | 8.37 | 15.27 | 14.94 | 38.80 | 0.639 | 9.998 |
| 75 | 1.445 | 9.81 | 20.67 | 19.44 | 49.61 | 0.751 | 14.154 |
| 100 | 1.355 | 11.02 | 23.71 | 21.90 | 56.02 | 0.883 | 17.091 |
| 125 | 1.298 | 11.91 | 25.50 | 23.33 | 59.97 | 1.029 | 19.137 |
| 150 | 1.262 | 12.55 | 26.64 | 24.23 | 62.54 | 1.182 | 20.582 |
| 200 | 1.219 | 13.34 | 27.91 | 25.23 | 65.49 | 1.503 | 22.400 |
| 250 | 1.197 | 13.77 | 28.56 | 25.75 | 67.03 | 1.835 | 23.450 |
| 300 | 1.184 | 14.03 | 28.94 | 26.04 | 67.92 | 2.172 | 24.120 |
| 350 | 1.177 | 14.19 | 29.17 | 26.22 | 68.48 | 2.513 | 24.587 |
| 400 | 1.171 | 14.30 | 29.33 | 26.34 | 68.85 | 2.857 | 24.937 |
| 450 | 1.168 | 14.38 | 29.44 | 26.43 | 69.11 | 3.202 | 25.216 |
| 500 | 1.165 | 14.44 | 29.52 | 26.49 | 69.30 | 3.548 | 25.449 |
| 600 | 1.161 | 14.51 | 29.62 | 26.57 | 69.55 | 4.242 | 25.831 |
| 700 | 1.159 | 14.55 | 29.68 | 26.62 | 69.70 | 4.938 | 26.149 |
| 800 | 1.158 | 14.58 | 29.72 | 26.65 | 69.80 | 5.636 | 26.434 |

Under 30 K the mesh is too coarse for the few modes that count. By 900 K the strain from warming has passed 1.7% in the mean or 3% in one direction, and a theory of first order gives no value.

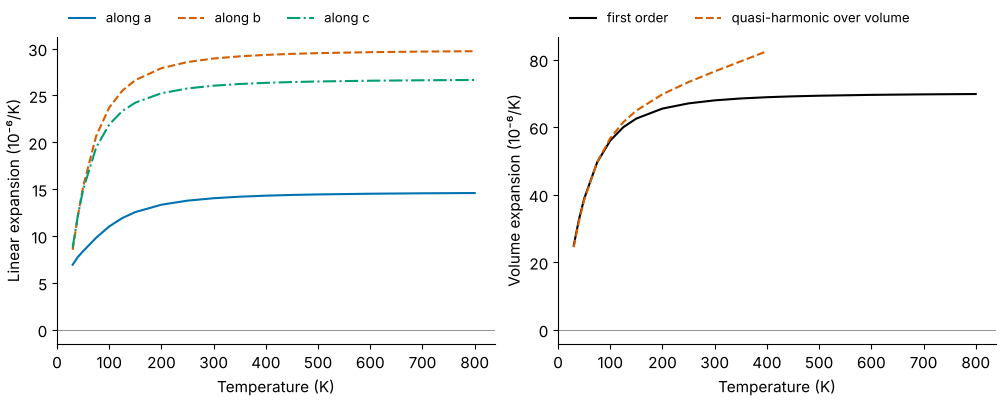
The coefficients of thermal expansion of S1, along the conventional cell's axes to first order (left) and of its volume (right). The first-order curves end before the strain from warming passes 1.7% in the mean or 3% in one direction. The quasi-harmonic curve ends where its least free energy leaves the volumes in the fit, or at 1,000 K.

#### The quasi-harmonic approximation over volume

At each of these volumes the cell's shape and the atoms were relaxed in the static potential, and the phonons were calculated again. Energies are in meV per atom, the static one being measured from the static minimum.

| Change (%) | Volume (Å³/atom) | Static energy | Static pressure (GPa) | Lowest mode (THz) | Mean (THz) | Phonons' free energy at 0 K | 300 K | 600 K | 900 K | In the fit |
| --- | --- | --- | --- | --- | --- | --- | --- | --- | --- | --- |
| −3.5 | 25.450 | 2.86 | 1.036 | 0.27i | 4.663 | 28.92 | −38.69 | −188.51 | −378.09 | yes |
| −2.0 | 25.845 | 0.90 | 0.560 | 0.28i | 4.602 | 28.55 | −39.98 | −191.03 | −381.84 | yes |
| −1.0 | 26.109 | 0.22 | 0.269 | 0.29i | 4.562 | 28.30 | −40.87 | −192.73 | −384.38 | yes |
| 0.0 | 26.373 | 0.00 | 0.000 | 0.30i | 4.524 | 28.06 | −41.76 | −194.46 | −386.93 | yes |
| 1.0 | 26.636 | 0.21 | −0.248 | 0.30i | 4.488 | 27.84 | −42.65 | −196.19 | −389.51 | yes |
| 2.0 | 26.900 | 0.80 | −0.475 | 0.32i | 4.454 | 27.63 | −43.49 | −197.83 | −391.94 | yes |
| 3.5 | 27.296 | 2.36 | −0.776 | 0.33i | 4.405 | 27.33 | −44.83 | −200.43 | −395.82 | yes |
| 5.0 | 27.691 | 4.59 | −1.024 | 0.36i | 4.362 | 27.06 | −46.09 | −202.87 | −399.44 | no |
| 7.0 | 28.219 | 8.37 | −1.253 | 0.46i | 4.319 | 26.80 | −47.46 | −205.49 | −403.29 | no |
| 9.5 | 28.878 | 13.94 | −1.434 | 0.53i | 4.288 | 26.60 | −48.47 | −207.36 | −405.98 | no |

Modes that are imaginary or under 0.1 THz are left out of the sums, and take their entropy with them. So the fit uses the longest run of volumes round the static one in which a real lowest mode keeps a third of its frequency, the share that is left out changes by under 0.05%, the cell relaxed, and the results lie on smooth curves.

The static energy is fitted by a third-order Birch–Murnaghan curve, which gives the calculated pressures within 0.01 GPa, and the phonons' free energy by a parabola, which misses it at 300 K by at most 0.018 meV per atom. Their sum F is least at the equilibrium volume. There B = V·∂²F/∂V², α = (∂s/∂V)/B with s the entropy, and Cp = Cv + T·V·B·α².

| T (K) | Volume (Å³/atom) | B (GPa) | α volume (10⁻⁶/K) | The same to first order | Cp (J/(K mol of atoms)) |
| --- | --- | --- | --- | --- | --- |
| 0 | 26.5147 | 25.3 | 0.0 | 0.0 | 0.000 |
| 50 | 26.5396 | 25.0 | 38.4 | 38.8 | 10.063 |
| 75 | 26.5692 | 24.7 | 49.7 | 49.6 | 14.216 |
| 100 | 26.6047 | 24.4 | 56.7 | 56.0 | 17.145 |
| 125 | 26.6444 | 24.1 | 61.5 | 60.0 | 19.182 |
| 150 | 26.6864 | 23.7 | 64.9 | 62.5 | 20.619 |
| 200 | 26.7764 | 23.1 | 69.7 | 65.5 | 22.428 |
| 250 | 26.8724 | 22.4 | 73.3 | 67.0 | 23.478 |
| 300 | 26.9735 | 21.8 | 76.5 | 67.9 | 24.158 |
| 350 | 27.0787 | 21.1 | 79.5 | 68.5 | 24.646 |
| 400 | 27.1885 | 20.4 | 82.5 | 68.9 | 25.027 |

By 450 K the least free energy has left the volumes in the fit, and no value is given.

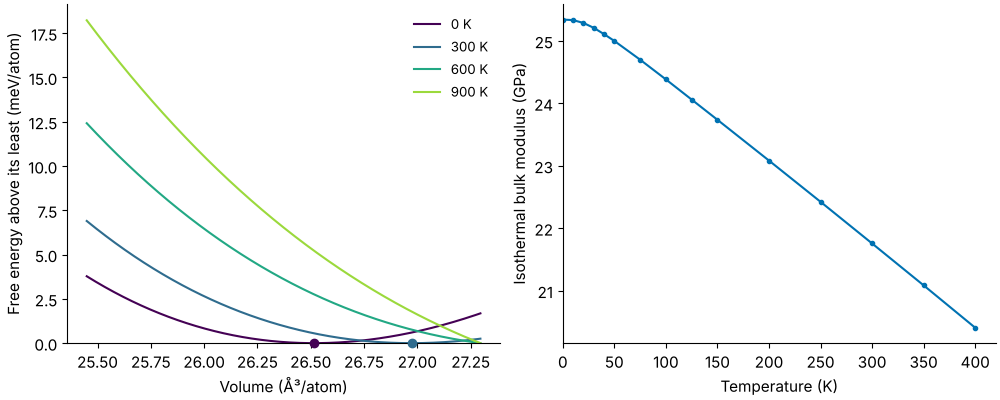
The fitted quasi-harmonic free energy of S1 against volume, each curve measured from its own lowest value, with a dot on each minimum that lies inside the range (left). The bulk modulus is the curvature at the minimum (right).

#### Error bars

The first-order calculation was repeated with a supercell of 112 atoms, a mesh of 8×6×4 and strains of ±1.0%. Its lowest mode is 0.24i THz. At 300 K the two runs give the following.

| Run | α along a (10⁻⁶/K) | along b | along c | α volume | γ = αBV/Cv | Static B (GPa) | Cp (J/(K mol of atoms)) | Entropy (J/(K mol of atoms)) |
| --- | --- | --- | --- | --- | --- | --- | --- | --- |
| Main | 14.03 | 28.94 | 26.04 | 67.92 | 1.18 | 25.81 | 24.12 | 39.85 |
| Repeated | 16.17 | 29.86 | 27.42 | 73.66 | 1.29 | 25.84 | 24.23 | 39.99 |

The fit over volume was repeated without an outer volume.

| Fit | B (GPa) | α volume (10⁻⁶/K) |
| --- | --- | --- |
| All volumes | 21.76 | 76.49 |
| Without the smallest | 21.86 | 75.90 |

The potential was tested against r²SCAN+rVV10 in a cell of 28 atoms of S1, at rest and with every atom moved at random by about 0.06 Å along each axis, one way and then the opposite way. The part of the forces that changes sign is harmonic, and the part that keeps its sign is anharmonic.

| Part | DFT's rms force (eV/Å) | The potential's over DFT's, by least squares | Rms miss |
| --- | --- | --- | --- |
| Harmonic | 0.4841 | 1.02 | 6% |
| Anharmonic | 0.0800 | 0.99 | 5% |

Scaling each set of constants to match DFT gives a further row. The expansion goes as the cubic constants over the square of the harmonic ones, γ as their plain ratio, B as the harmonic ones, and the entropy as −1.5R times their logarithm.

| Value | Source | Arithmetic | Change |
| --- | --- | --- | --- |
| Volume expansion, first order (10⁻⁶/K) | supercell, mesh and strain | 73.66 − 67.92 | 5.74 |
| Volume expansion, first order (10⁻⁶/K) | the two theories | 76.49 − 67.92 | 8.57 |
| Volume expansion, first order (10⁻⁶/K) | the potential against DFT | 67.92 × (1.02²/0.99 − 1) | 3.46 |
| Volume expansion, quasi-harmonic over volume (10⁻⁶/K) | the two theories | 67.92 − 76.49 | −8.57 |
| Volume expansion, quasi-harmonic over volume (10⁻⁶/K) | the fit's range | 75.90 − 76.49 | −0.59 |
| Volume expansion, quasi-harmonic over volume (10⁻⁶/K) | the potential against DFT | 76.49 × (1.02²/0.99 − 1) | 3.89 |
| Grüneisen parameter, αBV/Cv | supercell, mesh and strain | 1.29 − 1.18 | 0.11 |
| Grüneisen parameter, αBV/Cv | the two theories | 8.57 × 0.0174, which is BV/Cv in 10⁶ K | 0.15 |
| Grüneisen parameter, αBV/Cv | the potential against DFT | 1.18 × (1.02/0.99 − 1) | 0.04 |
| Cp (J/(K mol of atoms)) | supercell, mesh and strain | 24.23 − 24.12 | 0.11 |
| Cp (J/(K mol of atoms)) | the expansion's bar | 2 × 10.88/67.92 × 0.61, which is Cp − Cv | 0.20 |
| Vibrational entropy (J/(K mol of atoms)) | supercell, mesh and strain | 39.99 − 39.85 | 0.14 |
| Vibrational entropy (J/(K mol of atoms)) | the potential against DFT | 1.5R × ln 1.02 | 0.25 |
| Static bulk modulus (GPa) | supercell, mesh and strain | 25.84 − 25.81 | 0.03 |
| Static bulk modulus (GPa) | the potential against DFT | 25.81 × (1/1.02 − 1) | −0.51 |
| Bulk modulus, quasi-harmonic over volume (GPa) | the fit's range | 21.86 − 21.76 | 0.10 |
| Bulk modulus, quasi-harmonic over volume (GPa) | the potential against DFT | 21.76 × (1/1.02 − 1) | −0.43 |

A value's bar is the root of the sum of the squares of its changes, and at least one in the last place that is printed.

### The polymorph's values

| At 300 K | Value | Error bar | The bar covers |
| --- | --- | --- | --- |
| Volume expansion, first order (10⁻⁶/K) | 67.9 | ±10.9 | supercell, mesh and strain; the two theories; the potential against DFT |
| Volume expansion, quasi-harmonic over volume (10⁻⁶/K) | 76.5 | ±9.4 | the two theories; the fit's range; the potential against DFT |
| Grüneisen parameter, αBV/Cv | 1.18 | ±0.19 | supercell, mesh and strain; the two theories; the potential against DFT |
| Cp (J/(K mol of atoms)) | 24.12 | ±0.23 | supercell, mesh and strain; the expansion's bar |
| Vibrational entropy (J/(K mol of atoms)) | 39.85 | ±0.29 | supercell, mesh and strain; the potential against DFT |
| Static bulk modulus (GPa) | 25.8 | ±0.5 | supercell, mesh and strain; the potential against DFT |
| Bulk modulus, quasi-harmonic over volume (GPa) | 21.8 | ±0.4 | the fit's range; the potential against DFT |
| Cp (J/(g K)) | 0.288 | ±0.003 | supercell, mesh and strain; the expansion's bar |
| Debye temperature of the hot limit, from the mean square frequency (K) | 333 | not calculated | nothing |

The linear expansion of S1 at 300 K, to first order and in 10⁻⁶/K, is:

| Run | Along a | Along b | Along c | Least principal value | Middle | Greatest |
| --- | --- | --- | --- | --- | --- | --- |
| Main | 14.0 | 28.9 | 26.0 | 12.0 | 26.5 | 29.4 |
| Repeated with other settings | 16.2 | 29.9 | 27.4 | 15.1 | 27.3 | 31.2 |

As a test, six supercells were drawn from the harmonic phonons' own distribution of displacements, with zero-point motion. This is the rms force that the harmonic constants miss in them, as a share of the whole, at the first of 100, 300 and 600 K where it passes 40%. A large share need not shift an element's mean frequency much.

| T (K) | All atoms of S1 | Cl | Pt | Pb |
| --- | --- | --- | --- | --- |
| 300 | 28% | 29% | 18% | 41% |
| 600 | 44% | 45% | 25% | 57% |

No bar covers anharmonicity beyond the quasi-harmonic level or the functional's error. The test against DFT enters only as overall ratios of the forces in a fixed cell, and strains nothing, so the potential's error can be far over these bars, most of all in the bulk modulus. With the force constants interpolated between the supercell's own wave vectors, S1 has imaginary modes down to 0.32i THz, which are left out of any sum that meets them. At q = (−1/6, −1/12, 1/12) in the conventional cell's reciprocal axes, interpolation gives 0.32i THz, and a supercell that holds that wave vector gives 0.36 THz. So that mode is an artefact of the interpolation. False softness tends to overstate the atoms' thermal motion, and makes other values that hang on the lowest modes less sure. In S1 44% of the rms force at 600 K isn't harmonic, so its values at that temperature and above are rough. For Pb in S1 41% of the rms force isn't harmonic at 300 K, so that element's motion is rough from there. No separate long-range electric term is added to the phonons, so the splitting of longitudinal from transverse optical modes is missing at Γ and rough near it. Values above room temperature assume that the phase survives.

## Thermal conductivity of the lattice of polymorph S1

The phonons here are calculated in the learned interatomic potential that was used for the structure search.

Phonons carry heat in two ways. Each mode travels as a particle until it is scattered, which gives κ = Σ c·v·v·τ/V from its heat capacity c, group velocity v and lifetime τ. Where branches lie closer together than their widths, heat also passes between them like a wave. That second part, the coherence, comes from the terms of the Green–Kubo formula that join two different branches at one wave vector, each weighted by a Lorentzian of their difference in frequency with the sum of their widths. It is negligible in simple crystals, but its share grows with temperature, and it can dominate in large or soft cells. Both need the modes' widths, and so the cubic part of the energy.

### Polymorph S1

The structure (28 atoms in the primitive cell) is at rest in the potential, and its harmonic constants come from a supercell of 224 atoms.

#### How anharmonic it is

Six supercells were drawn at each temperature from the harmonic phonons' own distribution of displacements, with zero-point motion and without modes under 0.3 THz. The measure is the rms of the force that the harmonic constants miss, over the rms of the whole force. Perturbation theory is taken here to be rough where that passes 0.4.

| T (K) | All atoms | Cl | Pt | Pb |
| --- | --- | --- | --- | --- |
| 100 | 0.163 | 0.165 | 0.134 | 0.251 |
| 300 | 0.282 | 0.293 | 0.176 | 0.409 |
| 600 | 0.445 | 0.450 | 0.249 | 0.570 |

#### Third-order force constants

Each atom of the primitive cell was moved by ±0.03 Å along each axis, together with each atom within 6.60 Å of it, in a supercell of 112 atoms. That took 49,032 supercells. From the force F on a third atom, Φ = −[F(+,+) − F(+,−) − F(−,+) + F(−,−)]/(4h²), where h is the step. The constants were kept for the 34,498 ordered sets of three atoms, the first in the primitive cell, that all lie within that range of one another. They should not depend on the order of the three, and averaging over the orders changed them by 0.74%. They should also sum to zero over any one atom, since moving the whole crystal costs nothing. The cut-off breaks that rule slightly, and restoring it changed them by 1.12%.

#### Widths

A mode decays into two others, or merges with one, at a rate given by the golden rule, and its width is that rate over 2π. The sum runs over a mesh of 200 wave vectors, of which 101 are distinct, with tetrahedra for the conservation of energy. Natural isotopes add a width that doesn't depend on temperature. Widths here are full widths in THz, and a lifetime is τ = 1/(2π × width). These are the optical modes at Γ. The rule fails for a mode that is wider than its frequency, and overstates the isotopes' width in a flat branch. No separate long-range electric term is added to the phonons, so the splitting of longitudinal from transverse optical modes is missing at Γ and rough near it.

| Mode | THz | Width at 100 K | 300 K | 600 K | From isotopes | Lifetime at 300 K (ps) |
| --- | --- | --- | --- | --- | --- | --- |
| 4 | 0.71 | 0.0071 | 0.0235 | 0.0474 | 0.0000 | 6.78 |
| 5 | 0.83 | 0.0096 | 0.0322 | 0.0652 | 0.0000 | 4.94 |
| 6 | 0.93 | 0.0151 | 0.0509 | 0.1032 | 0.0000 | 3.12 |
| 7 | 1.05 | 0.0148 | 0.0491 | 0.0993 | 0.0000 | 3.24 |
| 8 | 1.06 | 0.0202 | 0.0677 | 0.1371 | 0.0000 | 2.35 |
| 9 | 1.15 | 0.0147 | 0.0490 | 0.0992 | 0.0001 | 3.24 |
| 10 | 1.22 | 0.0310 | 0.1051 | 0.2130 | 0.0001 | 1.51 |
| 11 | 1.24 | 0.0237 | 0.0812 | 0.1648 | 0.0000 | 1.96 |
| 12 | 1.30 | 0.0333 | 0.1103 | 0.2231 | 0.0001 | 1.44 |
| 13 | 1.35 | 0.0212 | 0.0709 | 0.1434 | 0.0003 | 2.24 |
| 14 | 1.41 | 0.0245 | 0.0808 | 0.1633 | 0.0000 | 1.97 |
| 15 | 1.45 | 0.0231 | 0.0764 | 0.1543 | 0.0001 | 2.08 |
| 16 | 1.49 | 0.0179 | 0.0603 | 0.1221 | 0.0001 | 2.64 |
| 17 | 1.53 | 0.0270 | 0.0903 | 0.1826 | 0.0001 | 1.76 |
| 18 | 1.65 | 0.0460 | 0.1524 | 0.3080 | 0.0002 | 1.04 |
| 19 | 1.77 | 0.0329 | 0.1078 | 0.2178 | 0.0005 | 1.47 |
| 20 | 1.83 | 0.0333 | 0.1080 | 0.2178 | 0.0006 | 1.47 |
| 21 | 1.91 | 0.0296 | 0.0978 | 0.1977 | 0.0009 | 1.61 |
| 22 | 2.02 | 0.0614 | 0.1987 | 0.4007 | 0.0004 | 0.799 |
| 23 | 2.05 | 0.0423 | 0.1373 | 0.2771 | 0.0015 | 1.15 |
| 24 | 2.19 | 0.0352 | 0.1143 | 0.2306 | 0.0024 | 1.36 |
| 25 | 2.24 | 0.0591 | 0.1922 | 0.3876 | 0.0004 | 0.826 |
| 26 | 2.33 | 0.0539 | 0.1722 | 0.3469 | 0.0004 | 0.922 |
| 27 | 2.41 | 0.0525 | 0.1693 | 0.3412 | 0.0001 | 0.939 |
| 28 | 2.48 | 0.0453 | 0.1435 | 0.2887 | 0.0001 | 1.11 |
| 29 | 2.76 | 0.1418 | 0.4565 | 0.9199 | 0.0007 | 0.348 |
| 30 | 2.78 | 0.1214 | 0.3883 | 0.7821 | 0.0007 | 0.409 |
| 31 | 3.23 | 0.0984 | 0.3142 | 0.6328 | 0.0120 | 0.488 |
| 32 | 3.34 | 0.0741 | 0.2366 | 0.4764 | 0.0060 | 0.656 |
| 33 | 3.38 | 0.1474 | 0.4768 | 0.9619 | 0.0045 | 0.331 |
| 34 | 3.44 | 0.1576 | 0.4993 | 1.0046 | 0.0041 | 0.316 |
| 35 | 3.53 | 0.1180 | 0.3725 | 0.7494 | 0.0022 | 0.425 |
| 36 | 3.60 | 0.1305 | 0.4146 | 0.8351 | 0.0025 | 0.382 |
| 37 | 3.72 | 0.1289 | 0.4009 | 0.8050 | 0.0062 | 0.391 |
| 38 | 3.78 | 0.0997 | 0.3274 | 0.6628 | 0.0061 | 0.477 |
| 39 | 3.81 | 0.1774 | 0.5507 | 1.1061 | 0.0067 | 0.286 |
| 40 | 4.01 | 0.0873 | 0.2685 | 0.5385 | 0.0047 | 0.583 |
| 41 | 4.23 | 0.0998 | 0.3035 | 0.6082 | 0.0054 | 0.515 |
| 42 | 4.25 | 0.1253 | 0.3822 | 0.7666 | 0.0108 | 0.405 |
| 43 | 4.31 | 0.1628 | 0.4896 | 0.9799 | 0.0134 | 0.316 |
| 44 | 4.34 | 0.0840 | 0.2630 | 0.5286 | 0.0083 | 0.587 |
| 45 | 4.49 | 0.1027 | 0.3146 | 0.6310 | 0.0047 | 0.499 |
| 46 | 4.58 | 0.0667 | 0.2064 | 0.4146 | 0.0117 | 0.730 |
| 47 | 4.65 | 0.1500 | 0.4511 | 0.9030 | 0.0068 | 0.348 |
| 48 | 4.71 | 0.0658 | 0.2001 | 0.4011 | 0.0132 | 0.746 |
| 49 | 4.76 | 0.0477 | 0.1462 | 0.2933 | 0.0285 | 0.911 |
| 50 | 4.90 | 0.1306 | 0.3875 | 0.7746 | 0.0038 | 0.407 |
| 51 | 4.99 | 0.1588 | 0.4698 | 0.9389 | 0.0152 | 0.328 |
| 52 | 5.13 | 0.1351 | 0.3931 | 0.7843 | 0.0158 | 0.389 |
| 53 | 5.26 | 0.1043 | 0.3057 | 0.6106 | 0.0173 | 0.493 |
| 54 | 5.29 | 0.1495 | 0.4275 | 0.8512 | 0.0080 | 0.365 |
| 55 | 5.32 | 0.0741 | 0.2131 | 0.4246 | 0.0182 | 0.688 |
| 56 | 5.40 | 0.0930 | 0.2674 | 0.5328 | 0.0172 | 0.559 |
| 57 | 5.40 | 0.1089 | 0.3132 | 0.6240 | 0.0177 | 0.481 |
| 58 | 5.43 | 0.1184 | 0.3416 | 0.6809 | 0.0128 | 0.449 |
| 59 | 5.44 | 0.0933 | 0.2670 | 0.5318 | 0.0112 | 0.572 |
| 60 | 5.63 | 0.1052 | 0.3046 | 0.6073 | 0.0170 | 0.495 |
| 61 | 5.74 | 0.1717 | 0.4948 | 0.9859 | 0.0169 | 0.311 |
| 62 | 5.75 | 0.1330 | 0.3803 | 0.7574 | 0.0208 | 0.397 |
| 63 | 5.76 | 0.1431 | 0.4144 | 0.8263 | 0.0323 | 0.356 |
| 64 | 5.94 | 0.0626 | 0.1784 | 0.3552 | 0.0083 | 0.852 |
| 65 | 6.05 | 0.1453 | 0.4141 | 0.8245 | 0.0156 | 0.370 |
| 66 | 6.08 | 0.0839 | 0.2331 | 0.4627 | 0.0087 | 0.658 |
| 67 | 6.20 | 0.1525 | 0.4317 | 0.8594 | 0.0149 | 0.356 |
| 68 | 6.32 | 0.1142 | 0.3159 | 0.6267 | 0.0116 | 0.486 |
| 69 | 6.43 | 0.1843 | 0.5083 | 1.0081 | 0.0157 | 0.304 |
| 70 | 6.50 | 0.1255 | 0.3455 | 0.6852 | 0.0076 | 0.451 |
| 71 | 6.65 | 0.1912 | 0.5234 | 1.0378 | 0.0245 | 0.290 |
| 72 | 6.94 | 0.1890 | 0.4993 | 0.9851 | 0.0707 | 0.279 |
| 73 | 9.77 | 0.0222 | 0.0542 | 0.1058 | the rule fails | none |
| 74 | 9.83 | 0.0434 | 0.1021 | 0.1985 | the rule fails | none |
| 75 | 9.90 | 0.0119 | 0.0302 | 0.0594 | 0.0000 | 5.27 |
| 76 | 9.97 | 0.0255 | 0.0634 | 0.1241 | 0.4165 | 0.332 |
| 77 | 9.99 | 0.0359 | 0.0858 | 0.1671 | 0.3594 | 0.358 |
| 78 | 10.04 | 0.0142 | 0.0346 | 0.0676 | 0.1321 | 0.955 |
| 79 | 10.17 | 0.0187 | 0.0455 | 0.0889 | 0.0651 | 1.44 |
| 80 | 10.25 | 0.0200 | 0.0473 | 0.0919 | 0.0517 | 1.61 |
| 81 | 10.39 | 0.0136 | 0.0336 | 0.0658 | 0.1611 | 0.817 |
| 82 | 10.46 | 0.0143 | 0.0361 | 0.0707 | the rule fails | none |
| 83 | 10.47 | 0.0124 | 0.0307 | 0.0601 | 0.4218 | 0.352 |
| 84 | 10.51 | 0.0134 | 0.0347 | 0.0682 | 0.0158 | 3.15 |

Over the whole mesh at 300 K, with the branches numbered by frequency and the means weighted by heat capacity:

| Branch | Mean THz | Heat capacity (kJ/(m³ K)) | Mean speed (km/s) | Mean width (THz) | Particle conductivity (mW/(m K)) |
| --- | --- | --- | --- | --- | --- |
| 1 | 0.52 | 17.1 | 1.190 | 0.0306 | 75.2 |
| 2 | 0.62 | 18.6 | 0.977 | 0.0303 | 59.6 |
| 3 | 0.75 | 18.6 | 0.745 | 0.0380 | 31.8 |
| 4 | 0.84 | 18.7 | 0.553 | 0.0468 | 17.6 |
| 5 | 0.92 | 18.7 | 0.446 | 0.0505 | 5.9 |
| 6 | 0.98 | 18.7 | 0.437 | 0.0489 | 6.4 |
| 7 | 1.05 | 18.7 | 0.336 | 0.0507 | 2.9 |
| 8 | 1.10 | 18.6 | 0.317 | 0.0545 | 2.3 |
| 9 | 1.16 | 18.6 | 0.385 | 0.0568 | 3.3 |
| 10 | 1.22 | 18.6 | 0.438 | 0.0610 | 4.2 |
| 11 | 1.28 | 18.6 | 0.446 | 0.0671 | 3.7 |
| 12 | 1.35 | 18.6 | 0.451 | 0.0703 | 3.8 |
| 13 | 1.43 | 18.6 | 0.445 | 0.0716 | 3.5 |
| 14 | 1.50 | 18.6 | 0.459 | 0.0784 | 3.4 |
| 15 | 1.56 | 18.6 | 0.444 | 0.0865 | 2.7 |
| 16 | 1.62 | 18.6 | 0.480 | 0.0948 | 2.9 |
| 17 | 1.70 | 18.6 | 0.410 | 0.1021 | 1.9 |
| 18 | 1.76 | 18.6 | 0.363 | 0.1087 | 1.4 |
| 19 | 1.83 | 18.6 | 0.343 | 0.1141 | 1.3 |
| 20 | 1.88 | 18.6 | 0.326 | 0.1244 | 1.0 |
| 21 | 1.94 | 18.5 | 0.367 | 0.1219 | 1.3 |
| 22 | 2.01 | 18.5 | 0.376 | 0.1359 | 1.2 |
| 23 | 2.07 | 18.5 | 0.372 | 0.1438 | 1.1 |
| 24 | 2.13 | 18.5 | 0.386 | 0.1420 | 1.2 |
| 25 | 2.19 | 18.5 | 0.326 | 0.1483 | 0.8 |
| 26 | 2.24 | 18.5 | 0.346 | 0.1539 | 1.0 |
| 27 | 2.33 | 18.5 | 0.412 | 0.1495 | 1.3 |
| 28 | 2.40 | 18.5 | 0.559 | 0.1765 | 2.0 |
| 29 | 2.84 | 18.4 | 0.340 | 0.4282 | 0.4 |
| 30 | 2.97 | 18.3 | 0.690 | 0.4045 | 1.6 |
| 31 | 3.16 | 18.3 | 0.393 | 0.3443 | 0.5 |
| 32 | 3.22 | 18.3 | 0.371 | 0.3599 | 0.4 |
| 33 | 3.33 | 18.3 | 0.410 | 0.3805 | 0.5 |
| 34 | 3.43 | 18.2 | 0.297 | 0.3869 | 0.3 |
| 35 | 3.54 | 18.2 | 0.348 | 0.3581 | 0.4 |
| 36 | 3.65 | 18.2 | 0.505 | 0.3867 | 0.9 |
| 37 | 3.78 | 18.1 | 0.520 | 0.4647 | 0.7 |
| 38 | 3.85 | 18.1 | 0.549 | 0.4619 | 0.8 |
| 39 | 3.98 | 18.1 | 0.490 | 0.4225 | 0.8 |
| 40 | 4.09 | 18.0 | 0.355 | 0.3809 | 0.4 |
| 41 | 4.20 | 18.0 | 0.474 | 0.4085 | 0.6 |
| 42 | 4.27 | 18.0 | 0.425 | 0.3987 | 0.5 |
| 43 | 4.34 | 18.0 | 0.303 | 0.3383 | 0.3 |
| 44 | 4.43 | 17.9 | 0.307 | 0.3458 | 0.3 |
| 45 | 4.54 | 17.9 | 0.330 | 0.3422 | 0.4 |
| 46 | 4.64 | 17.9 | 0.318 | 0.2898 | 0.4 |
| 47 | 4.71 | 17.8 | 0.292 | 0.2739 | 0.4 |
| 48 | 4.77 | 17.8 | 0.216 | 0.2799 | 0.2 |
| 49 | 4.82 | 17.8 | 0.376 | 0.3077 | 0.6 |
| 50 | 4.97 | 17.7 | 0.426 | 0.5021 | 0.5 |
| 51 | 5.04 | 17.7 | 0.287 | 0.4995 | 0.2 |
| 52 | 5.12 | 17.7 | 0.360 | 0.4669 | 0.3 |
| 53 | 5.21 | 17.7 | 0.305 | 0.4092 | 0.3 |
| 54 | 5.27 | 17.6 | 0.277 | 0.3818 | 0.2 |
| 55 | 5.32 | 17.6 | 0.257 | 0.3515 | 0.2 |
| 56 | 5.39 | 17.6 | 0.294 | 0.3366 | 0.3 |
| 57 | 5.44 | 17.6 | 0.270 | 0.3152 | 0.3 |
| 58 | 5.48 | 17.5 | 0.278 | 0.3247 | 0.3 |
| 59 | 5.54 | 17.5 | 0.312 | 0.3438 | 0.3 |
| 60 | 5.61 | 17.5 | 0.290 | 0.3334 | 0.3 |
| 61 | 5.66 | 17.5 | 0.310 | 0.3669 | 0.3 |
| 62 | 5.74 | 17.4 | 0.231 | 0.3843 | 0.2 |
| 63 | 5.81 | 17.4 | 0.341 | 0.3729 | 0.4 |
| 64 | 5.88 | 17.4 | 0.364 | 0.3139 | 0.5 |
| 65 | 5.97 | 17.3 | 0.389 | 0.3504 | 0.5 |
| 66 | 6.10 | 17.3 | 0.472 | 0.3734 | 0.6 |
| 67 | 6.24 | 17.2 | 0.348 | 0.5037 | 0.3 |
| 68 | 6.38 | 17.2 | 0.446 | 0.3826 | 0.6 |
| 69 | 6.50 | 17.1 | 0.333 | 0.4047 | 0.3 |
| 70 | 6.62 | 17.0 | 0.253 | 0.4161 | 0.2 |
| 71 | 6.79 | 17.0 | 0.332 | 0.5556 | 0.2 |
| 72 | 6.94 | 16.9 | 0.276 | 0.5401 | 0.2 |
| 73 | 9.78 | 15.3 | 0.048 | the rule fails | 0.0 |
| 74 | 9.83 | 15.3 | 0.060 | the rule fails | 0.0 |
| 75 | 9.97 | 15.2 | 0.094 | 0.3287 | 0.1 |
| 76 | 9.99 | 15.2 | 0.094 | 0.4472 | 0.0 |
| 77 | 10.03 | 15.2 | 0.180 | 0.2258 | 0.2 |
| 78 | 10.12 | 15.1 | 0.285 | 0.1276 | 0.8 |
| 79 | 10.21 | 15.0 | 0.177 | 0.1622 | 0.2 |
| 80 | 10.29 | 15.0 | 0.202 | 0.1430 | 0.3 |
| 81 | 10.38 | 14.9 | 0.171 | 0.1589 | 0.2 |
| 82 | 10.45 | 14.9 | 0.102 | the rule fails | 0.0 |
| 83 | 10.48 | 14.9 | 0.102 | 0.4335 | 0.0 |
| 84 | 10.58 | 14.8 | 0.137 | 0.3367 | 0.1 |

The heat capacity comes to 1.48 MJ/(m³ K), and the last column to 0.266 W/(m K). The mean mode moves at 0.37 km/s and has a width of 0.29 THz, against a mean spacing between branches of 10.63/84 = 0.13 THz. Weighted by the particle conductivity, the median speed is 1.33 km/s, the median lifetime 5.3 ps and the median mean free path 8.3 nm.

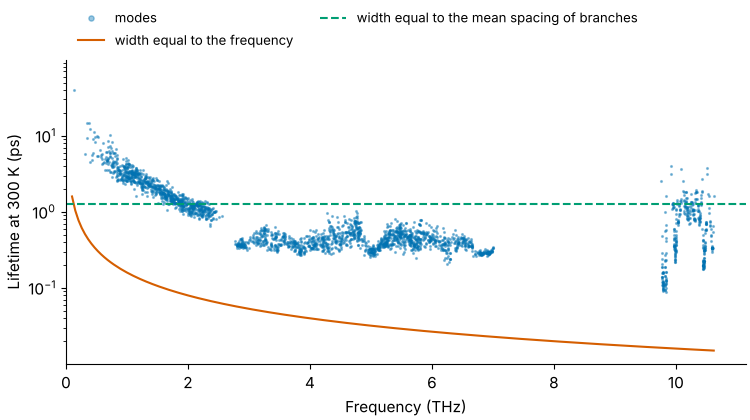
The lifetimes at 300 K of 2,500 modes of S1, picked at random from the mesh's distinct wave vectors. Modes below the dashed line overlap their neighbours, as do some above it where branches crowd. Below the solid line a mode would hardly oscillate, and none of those drawn lies there. The short lifetimes in flat branches from 9.8 THz up are probably artefacts of the rule for isotopes, which fails there.

#### The conductivity

Conductivities are in W/(m K). x, y and z are the Cartesian axes in which the conventional cell's unit vectors are a = (1.000, −0.002, −0.003), b = (0.067, 0.998, −0.004), c = (0.181, −0.004, 0.984).

| T (K) | xx | yy | zz | yz | xz | xy | Mean as particles | Mean between branches | Mean in total | Width ÷ frequency, capped at 100%, mean by heat capacity |
| --- | --- | --- | --- | --- | --- | --- | --- | --- | --- | --- |
| 50 | 1.582 | 2.518 | 1.983 | 0.195 | −0.099 | −0.790 | 1.972 | 0.056 | 2.028 | 0.9% |
| 100 | 0.761 | 1.166 | 0.982 | 0.079 | −0.033 | −0.323 | 0.844 | 0.126 | 0.970 | 2.2% |
| 150 | 0.560 | 0.824 | 0.730 | 0.050 | −0.019 | −0.205 | 0.542 | 0.163 | 0.705 | 3.3% |
| 200 | 0.471 | 0.671 | 0.614 | 0.037 | −0.013 | −0.151 | 0.401 | 0.184 | 0.585 | 4.3% |
| 300 | 0.389 | 0.527 | 0.504 | 0.025 | −0.009 | −0.100 | 0.266 | 0.208 | 0.473 | 6.4% |
| 400 | 0.351 | 0.460 | 0.451 | 0.019 | −0.007 | −0.075 | 0.199 | 0.221 | 0.420 | 8.4% |
| 500 | 0.330 | 0.421 | 0.419 | 0.015 | −0.007 | −0.061 | 0.159 | 0.230 | 0.390 | 10.5% |
| 600 | 0.317 | 0.396 | 0.398 | 0.012 | −0.007 | −0.051 | 0.133 | 0.237 | 0.370 | 12.6% |
| 750 | 0.305 | 0.372 | 0.377 | 0.009 | −0.007 | −0.041 | 0.106 | 0.245 | 0.351 | 15.7% |
| 900 | 0.298 | 0.357 | 0.363 | 0.007 | −0.008 | −0.035 | 0.089 | 0.250 | 0.339 | 18.8% |

At 300 K the principal values are 0.336, 0.496 and 0.588, and the terms between branches give 44% of the mean. From 300 to 600 K the mean goes as T to the power −0.36, where particles with a classical heat capacity would give −1. The value at 50 K hangs on few modes, and is the least sure.

With the heat capacity C, the mean conductivity gives the diffusivity κ/C, which sets how fast a change of temperature spreads, and the effusivity √(κC), which sets how much heat a surface takes up.

| T (K) | κ (W/(m K)) | C (MJ/(m³ K)) | Diffusivity (mm²/s) | Effusivity (W √s/(m² K)) |
| --- | --- | --- | --- | --- |
| 100 | 0.970 | 1.07 | 0.909 | 1020 |
| 300 | 0.473 | 1.48 | 0.320 | 840 |
| 600 | 0.370 | 1.55 | 0.239 | 760 |

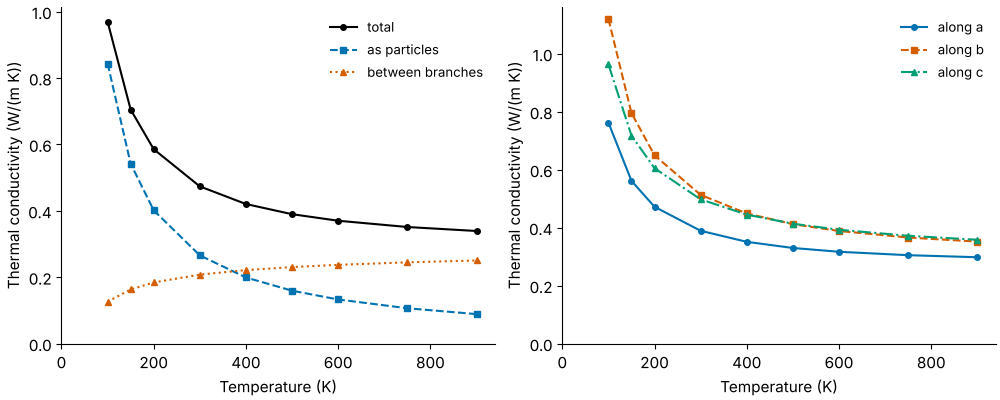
The lattice's thermal conductivity of S1, from the first run (on a mesh, with Lorentzian lines), as the mean over directions with its two parts (left), and in total along the conventional cell's axes (right).

#### Which phonons carry it

| Frequency (THz) | Particle conductivity at 300 K (mW/(m K)) |
| --- | --- |
| 0.00 to 0.53 | 112.7 |
| 0.53 to 1.06 | 86.0 |
| 1.06 to 1.59 | 28.0 |
| 1.59 to 2.13 | 12.5 |
| 2.13 to 2.66 | 5.7 |
| 2.66 to 3.19 | 2.5 |
| 3.19 to 3.72 | 2.6 |
| 3.72 to 4.25 | 3.4 |
| 4.25 to 4.78 | 2.4 |
| 4.78 to 5.31 | 2.2 |
| 5.31 to 5.84 | 2.4 |
| 5.84 to 6.38 | 2.2 |
| 6.38 to 6.91 | 1.1 |
| 6.91 to 7.44 | 0.1 |
| 7.44 to 7.97 | 0.0 |
| 7.97 to 8.50 | 0.0 |
| 8.50 to 9.03 | 0.0 |
| 9.03 to 9.56 | 0.0 |
| 9.56 to 10.10 | 0.8 |
| 10.10 to 10.63 | 1.1 |

| Mean free path up to (nm) | Share of the particle conductivity |
| --- | --- |
| 0.12 | 0.8% |
| 0.24 | 4.0% |
| 0.48 | 8.8% |
| 0.96 | 16.1% |
| 1.9 | 25.4% |
| 3.9 | 35.0% |
| 7.7 | 48.5% |
| 15 | 69.8% |
| 31 | 90.0% |

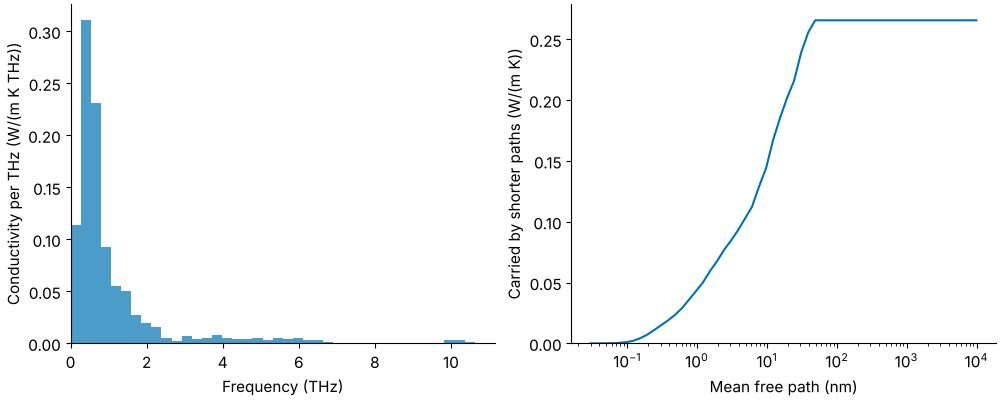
Which phonons of S1 carry the particle part of the conductivity at 300 K, by frequency (left) and accumulated over mean free path (right). Half of it comes from under 0.6 THz, and half from paths shorter than 8.3 nm.

Walls a distance L apart add a rate of about v/L to each mode. This is the mean conductivity with them, taking the terms between branches as unchanged, beside that of an isotopically pure crystal.

| T (K) | Large crystal | L = 10 nm | L = 30 nm | L = 100 nm | L = 1,000 nm | No isotopes |
| --- | --- | --- | --- | --- | --- | --- |
| 100 | 0.970 | 0.426 | 0.585 | 0.761 | 0.937 | 0.977 |
| 300 | 0.473 | 0.362 | 0.410 | 0.447 | 0.470 | 0.479 |
| 600 | 0.370 | 0.331 | 0.351 | 0.363 | 0.369 | 0.373 |

#### Convergence

At 300 K, as means over directions in W/(m K):

| Run | Wave vectors | Range of the constants (Å) | As particles | Between branches | Total |
| --- | --- | --- | --- | --- | --- |
| Main | 200 | 6.60 | 0.266 | 0.208 | 0.473 |
| Coarser mesh | 72 | 6.60 | 0.236 | 0.213 | 0.449 |
| Coarser mesh and shorter range | 72 | 5.41 | 0.229 | 0.212 | 0.441 |

The bar below also uses the test against r²SCAN+rVV10 that was made for the thermal expansion, in which the potential's harmonic forces were 1.02 times DFT's, and its anharmonic ones 0.99 times.

The runs' differences give an error bar on the mean at 300 K. Where the finer mesh gives more, what a mesh misses is taken to go as its spacing. The particle part goes as the harmonic constants to the power 3.5, over the square of the cubic ones, and the coherence roughly as the root of the harmonic ones. Scaling each set to match DFT's forces gives the last two rows.

| Source | Arithmetic | Change (W/(m K)) |
| --- | --- | --- |
| Mesh, carried on to an endless one | (0.473 − 0.449)/(∛(200/72) − 1) | 0.059 |
| Range of the constants | 0.441 − 0.449 | −0.008 |
| The potential against DFT, in the particle part | 0.266 × (0.99²/1.02^3.5 − 1) | −0.023 |
| The potential against DFT, in the coherence | 0.208 × (1/√1.02 − 1) | −0.002 |

The root of the sum of their squares is 0.064 W/(m K).

A finite mesh misses the longest sound waves, and relaxation times treat collisions that keep the crystal momentum as if they resisted the flow. Both tend to make the value too low, and leaving out four-phonon scattering and defects makes it too high.

### The polymorph's values

At 300 K the mean is 0.47 ± 0.06 W/(m K). That bar is the mean's alone, and covers the mesh and the range of the third-order constants, and the potential's difference from DFT. It doesn't cover the harmonic supercell's size, four-phonon scattering, the shift of frequencies with temperature or defects, which may matter more.

At 300 K S1 conducts 0.389, 0.513 and 0.497 W/(m K) along its conventional axes a, b and c. Half of its particle part comes from mean free paths under 8.3 nm, and grains of 30 nm would bring the mean down to 0.410 W/(m K).

The formula for the coherence counts beating within one layer, chain or molecular unit as flow, even where no force joins that unit to the next. So it can overstate the conductivity across weak bonds, and with it the mean, which the bar doesn't cover. With the force constants interpolated between the supercell's own wave vectors, S1 has imaginary modes down to 0.32i THz, which are left out of any sum that meets them. At q = (−1/6, −1/12, 1/12) in the conventional cell's reciprocal axes, interpolation gives 0.32i THz, and a supercell that holds that wave vector gives 0.36 THz. So that mode is an artefact of the interpolation. False softness tends to overstate the atoms' thermal motion, and makes other values that hang on the lowest modes less sure. In S1 44% of the rms force at 600 K isn't harmonic, so its values at that temperature and above are rough. For Pb in S1 41% of the rms force isn't harmonic at 300 K, so that element's motion is rough from there. No separate long-range electric term is added to the phonons, so the splitting of longitudinal from transverse optical modes is missing at Γ and rough near it. The values are for a perfect crystal, and assume that the phase survives at each temperature.



Further known sources of error: the mesh of k-points or wave vectors.

## Local structure and the atoms' vibrations of polymorph S1

The phonons here are calculated in the learned interatomic potential that was used for the structure search.

Total scattering and X-ray absorption fine structure see distances between atoms, blurred by vibration. Neighbours tend to move together, so the blur is less than their separate motions would give. For two atoms joined by the unit vector d, the mean square relative displacement is σ² = d·U₁·d + d·U₂·d − 2⟨(d·u₁)(d·u₂)⟩, where U is an atom's own mean square displacement and the last term is summed over all the phonons with their phases.

### Polymorph S1

The phonons are the learned potential's, from a supercell of 224 atoms and a mesh of 12×8×6 wave vectors. Distances are those of its static structure, with no thermal expansion.

#### Near contacts

Each row is a set of contacts that symmetry makes equal, in the first shell of its two elements. Two elements are listed if their shortest distance is within 1.25 times the larger of their nearest-neighbour distances. A shell ends at the widest gap in their distances that begins within 1.35 times the shortest. σ² is in Å². The last column is the share of the two atoms' separate motion at 300 K that their moving together removes.

| Pair | Length (Å) | In the primitive cell | σ² at 20 K | σ² at 100 K | σ² at 200 K | σ² at 300 K | σ² at 450 K | σ² at 600 K | Correlation |
| --- | --- | --- | --- | --- | --- | --- | --- | --- | --- |
| Pt–Cl | 2.309 | 2 | 0.0017 | 0.0017 | 0.0020 | 0.0025 | 0.0035 | 0.0044 | 91% |
| Pt–Cl | 2.313 | 2 | 0.0017 | 0.0017 | 0.0020 | 0.0025 | 0.0035 | 0.0044 | 91% |
| Pt–Cl | 2.313 | 2 | 0.0017 | 0.0017 | 0.0020 | 0.0026 | 0.0035 | 0.0045 | 91% |
| Pt–Cl | 2.318 | 2 | 0.0017 | 0.0017 | 0.0020 | 0.0026 | 0.0035 | 0.0045 | 91% |
| Pt–Cl | 2.319 | 2 | 0.0017 | 0.0017 | 0.0021 | 0.0026 | 0.0036 | 0.0046 | 90% |
| Pt–Cl | 2.321 | 2 | 0.0017 | 0.0018 | 0.0021 | 0.0027 | 0.0036 | 0.0047 | 90% |
| Pb–Cl | 2.680 | 2 | 0.0029 | 0.0036 | 0.0055 | 0.0077 | 0.0112 | 0.0148 | 87% |
| Pb–Cl | 2.697 | 2 | 0.0031 | 0.0039 | 0.0061 | 0.0086 | 0.0125 | 0.0165 | 86% |
| Pb–Cl | 2.781 | 2 | 0.0040 | 0.0063 | 0.0107 | 0.0156 | 0.0230 | 0.0305 | 76% |
| Pb–Cl | 2.812 | 2 | 0.0036 | 0.0053 | 0.0088 | 0.0127 | 0.0187 | 0.0247 | 66% |
| Pb–Cl | 2.852 | 2 | 0.0040 | 0.0063 | 0.0109 | 0.0158 | 0.0233 | 0.0309 | 67% |
| Pb–Cl | 2.875 | 2 | 0.0044 | 0.0074 | 0.0130 | 0.0189 | 0.0280 | 0.0372 | 58% |
| Pb–Cl | 2.891 | 2 | 0.0036 | 0.0055 | 0.0093 | 0.0134 | 0.0197 | 0.0261 | 67% |
| Pb–Cl | 2.918 | 2 | 0.0048 | 0.0084 | 0.0149 | 0.0219 | 0.0324 | 0.0430 | 57% |
| Pb–Cl | 2.943 | 2 | 0.0040 | 0.0069 | 0.0119 | 0.0174 | 0.0257 | 0.0341 | 63% |
| Pb–Cl | 2.943 | 2 | 0.0050 | 0.0093 | 0.0168 | 0.0247 | 0.0367 | 0.0488 | 42% |
| Pb–Cl | 2.961 | 2 | 0.0055 | 0.0104 | 0.0190 | 0.0279 | 0.0415 | 0.0551 | 58% |
| Pb–Cl | 2.982 | 2 | 0.0049 | 0.0085 | 0.0152 | 0.0223 | 0.0331 | 0.0440 | 46% |
| Pb–Cl | 2.995 | 2 | 0.0045 | 0.0081 | 0.0143 | 0.0209 | 0.0310 | 0.0412 | 59% |
| Pb–Cl | 3.018 | 2 | 0.0040 | 0.0064 | 0.0111 | 0.0161 | 0.0238 | 0.0315 | 60% |
| Pb–Cl | 3.081 | 2 | 0.0052 | 0.0102 | 0.0186 | 0.0274 | 0.0407 | 0.0542 | 46% |
| Pb–Cl | 3.085 | 2 | 0.0046 | 0.0081 | 0.0144 | 0.0210 | 0.0311 | 0.0413 | 51% |
| Pb–Cl | 3.096 | 2 | 0.0054 | 0.0105 | 0.0192 | 0.0283 | 0.0420 | 0.0559 | 43% |
| Pb–Cl | 3.132 | 2 | 0.0055 | 0.0114 | 0.0210 | 0.0309 | 0.0460 | 0.0612 | 32% |
| Pb–Cl | 3.172 | 2 | 0.0041 | 0.0083 | 0.0150 | 0.0220 | 0.0327 | 0.0434 | 53% |
| Pb–Cl | 3.177 | 2 | 0.0052 | 0.0104 | 0.0190 | 0.0279 | 0.0415 | 0.0551 | 33% |
| Pb–Cl | 3.197 | 2 | 0.0058 | 0.0121 | 0.0224 | 0.0331 | 0.0493 | 0.0655 | 32% |
| Pb–Cl | 3.270 | 2 | 0.0052 | 0.0107 | 0.0196 | 0.0289 | 0.0430 | 0.0572 | 44% |

Where a shell is narrow, a measurement sees its thermal σ² and the static variance of its lengths added together. By kind, and split at any gap of over 0.2 Å, these are:

| Pair | Contacts in the primitive cell | Mean length (Å) | Static variance (Å²) | Thermal σ² at 20 K (Å²) | At 300 K | Range of lengths (Å) | Range of σ² at 300 K |
| --- | --- | --- | --- | --- | --- | --- | --- |
| Pt–Cl | 12 | 2.315 | 0.0000 | 0.0017 | 0.0026 | 2.309 to 2.321 | 0.0025 to 0.0027 |
| Pb–Cl | 44 | 2.980 | 0.0248 | 0.0045 | 0.0211 | 2.680 to 3.270 | 0.0077 to 0.0331 |

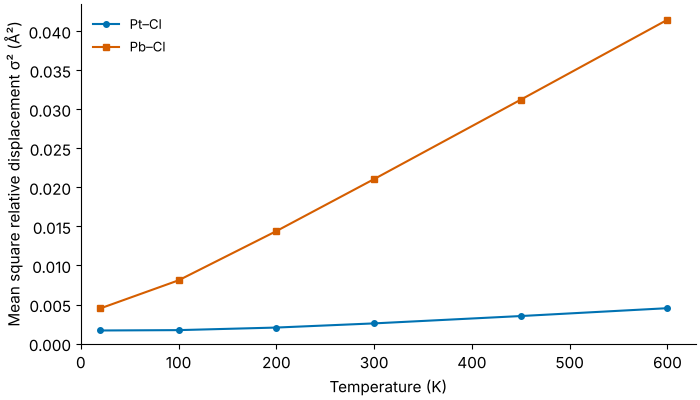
The mean σ² of each kind of near contact in S1. A stiff bond has a small value that rises slowly.

#### Pair distribution

Every pair within 13.5 Å adds a Gaussian of variance σ² at its distance. With ρᵢⱼ(r) the pairs of two elements per Å and per atom, each counted from both of its atoms, ρ the atoms per Å³ and w an element's weight, G(r) = Σ wᵢ·wⱼ·ρᵢⱼ(r)/(⟨w⟩²·r) − 4πr·ρ. Here ρ = 1/26.373. For X-rays w is taken as the atomic number, and for neutrons it is the natural element's scattering length in pymatgen's table. At 300 K, in 1/Å²:

| r (Å) | X-rays | neutrons |
| --- | --- | --- |
| 1.20 | −0.57 | −0.57 |
| 1.30 | −0.62 | −0.62 |
| 1.40 | −0.67 | −0.67 |
| 1.50 | −0.71 | −0.71 |
| 1.60 | −0.76 | −0.76 |
| 1.70 | −0.81 | −0.81 |
| 1.80 | −0.86 | −0.86 |
| 1.90 | −0.91 | −0.91 |
| 2.00 | −0.95 | −0.95 |
| 2.10 | −1.00 | −1.00 |
| 2.20 | −0.80 | −0.81 |
| 2.30 | 1.87 | 1.72 |
| 2.40 | −0.39 | −0.43 |
| 2.50 | −1.08 | −1.09 |
| 2.60 | −0.67 | −0.73 |
| 2.70 | 0.00 | −0.15 |
| 2.80 | 0.44 | 0.23 |
| 2.90 | 0.71 | 0.48 |
| 3.00 | 0.65 | 0.51 |
| 3.10 | 0.37 | 0.74 |
| 3.20 | 0.11 | 1.58 |
| 3.30 | −0.22 | 1.94 |
| 3.40 | −0.68 | 1.27 |
| 3.50 | −0.98 | 0.74 |
| 3.60 | −1.08 | 0.59 |
| 3.70 | −1.11 | 0.37 |
| 3.80 | −1.02 | −0.01 |
| 3.90 | −0.61 | −0.35 |
| 4.00 | 0.11 | −0.52 |
| 4.10 | 0.86 | −0.56 |
| 4.20 | 1.30 | −0.59 |
| 4.30 | 1.18 | −0.72 |
| 4.40 | 0.49 | −0.95 |
| 4.50 | −0.29 | −1.06 |
| 4.60 | −0.62 | −0.66 |
| 4.70 | −0.62 | −0.67 |
| 4.80 | −0.37 | −0.67 |
| 4.90 | 0.00 | −0.43 |
| 5.00 | 0.32 | −0.26 |
| 5.10 | 0.49 | −0.16 |
| 5.20 | 0.41 | −0.09 |
| 5.30 | 0.14 | −0.03 |
| 5.40 | −0.14 | 0.07 |
| 5.50 | −0.27 | 0.24 |
| 5.60 | −0.11 | 0.50 |
| 5.70 | 0.31 | 0.82 |
| 5.80 | 0.63 | 0.96 |
| 5.90 | 0.46 | 0.71 |
| 6.00 | −0.01 | 0.27 |
| 6.10 | −0.31 | −0.02 |
| 6.20 | −0.28 | −0.01 |
| 6.30 | 0.01 | 0.21 |
| 6.40 | 0.46 | 0.53 |
| 6.50 | 0.83 | 0.78 |
| 6.60 | 0.83 | 0.80 |
| 6.70 | 0.38 | 0.58 |
| 6.80 | −0.22 | 0.25 |
| 6.90 | −0.69 | −0.03 |
| 7.00 | −1.01 | −0.29 |
| 7.10 | −1.18 | −0.58 |
| 7.20 | −1.19 | −0.87 |
| 7.30 | −0.94 | −1.03 |
| 7.40 | −0.38 | −0.98 |
| 7.50 | 0.33 | −0.76 |
| 7.60 | 0.94 | −0.47 |
| 7.70 | 1.22 | −0.15 |
| 7.80 | 1.18 | 0.13 |
| 7.90 | 1.02 | 0.29 |
| 8.00 | 0.86 | 0.27 |

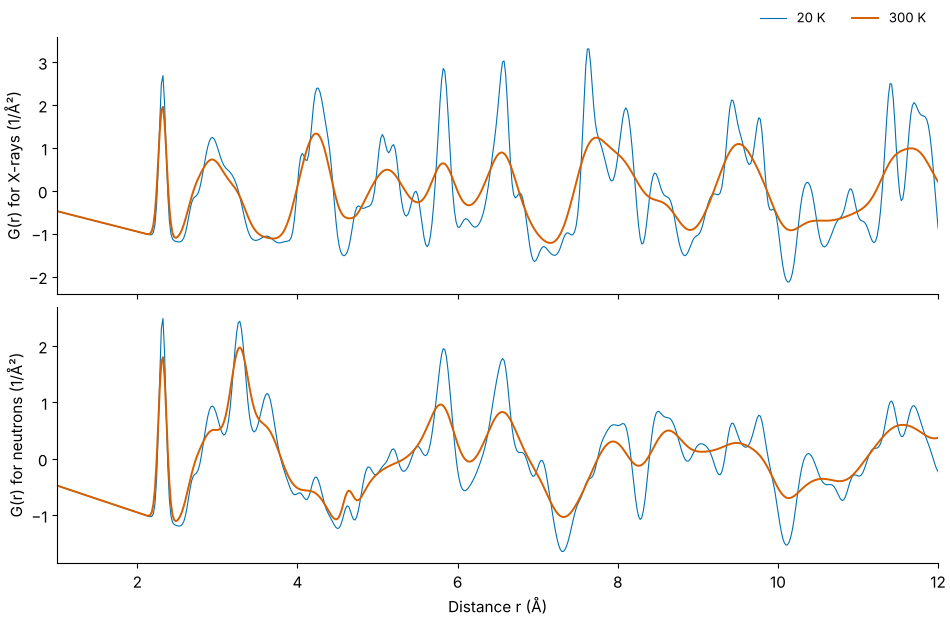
The reduced pair distribution function of S1 at 20 and 300 K, weighted for X-rays and for neutrons. The peaks' widths come from harmonic vibration alone, with no instrument's blur.

#### Kinetic energies and isotopes

An atom's kinetic energy K is half of its share of every mode's energy, and its mean force constant is its mass times its mean square angular frequency. K exceeds the classical 3kT/2 by an amount that, when hot, goes as the force constant over the mass, so among one element's sites the stiffest draws the heavy isotopes most. Modes too soft to count elsewhere are given their classical energy here. For a nominal isotope one unit heavier than the element's mean mass m, whether or not it has one, ln β = (K/kT − 3/2)/(m + 1), to first order in the mass. For the first site below at 300 K that is (42.412/25.852 − 1.5)/(35.45 + 1) = 3.86×10⁻³. Between two phases at equilibrium the difference of their 1000 ln β is the vibrational part of the fractionation, per thousand. In the heaviest elements the nucleus's size matters more.

| Element | Atoms | Nearest neighbour (Å) | K at 20 K (meV) | K at 300 K | K at 600 K | Force constant (N/m) | 1000 ln β at 300 K | At 600 K |
| --- | --- | --- | --- | --- | --- | --- | --- | --- |
| Cl | 2 | 2.318 | 18.709 | 42.412 | 79.417 | 105 | 3.86 | 0.99 |
| Cl | 2 | 2.321 | 18.261 | 42.207 | 79.310 | 99 | 3.64 | 0.93 |
| Cl | 2 | 2.680 | 13.179 | 40.545 | 78.449 | 50 | 1.88 | 0.47 |
| Cl | 2 | 2.309 | 18.386 | 42.352 | 79.388 | 104 | 3.79 | 0.97 |
| Cl | 2 | 2.313 | 18.131 | 42.264 | 79.342 | 101 | 3.70 | 0.95 |
| Cl | 2 | 2.313 | 18.797 | 42.456 | 79.441 | 107 | 3.90 | 1.00 |
| Cl | 2 | 2.319 | 18.900 | 42.367 | 79.392 | 104 | 3.81 | 0.97 |
| Cl | 2 | 2.697 | 13.177 | 40.450 | 78.400 | 48 | 1.77 | 0.45 |
| Cl | 2 | 2.781 | 14.234 | 40.626 | 78.488 | 53 | 1.96 | 0.49 |
| Cl | 2 | 2.812 | 13.833 | 40.553 | 78.452 | 51 | 1.88 | 0.48 |
| Pt | 1 | 2.313 | 14.978 | 41.712 | 79.063 | 471 | 0.58 | 0.15 |
| Pt | 1 | 2.309 | 14.972 | 41.686 | 79.050 | 466 | 0.57 | 0.15 |
| Pb | 2 | 2.875 | 5.525 | 39.084 | 77.710 | 51 | 0.06 | 0.01 |
| Pb | 2 | 2.812 | 6.017 | 39.145 | 77.740 | 61 | 0.07 | 0.02 |
| Pb | 2 | 2.680 | 6.114 | 39.239 | 77.788 | 76 | 0.09 | 0.02 |

### Limits

As a test, six supercells were drawn from the harmonic phonons' own distribution of displacements, with zero-point motion. This is the rms force that the harmonic constants miss in them, as a share of the whole, at the first of 100, 300 and 600 K where it passes 40%. A large share need not shift an element's mean frequency much.

| T (K) | All atoms of S1 | Cl | Pt | Pb |
| --- | --- | --- | --- | --- |
| 300 | 28% | 29% | 18% | 41% |
| 600 | 44% | 45% | 25% | 57% |

The motion is harmonic, so the peaks are symmetric. These values have no error bar of their own. With the force constants interpolated between the supercell's own wave vectors, S1 has imaginary modes down to 0.32i THz, which are left out of any sum that meets them. At q = (−1/6, −1/12, 1/12) in the conventional cell's reciprocal axes, interpolation gives 0.32i THz, and a supercell that holds that wave vector gives 0.36 THz. So that mode is an artefact of the interpolation. False softness tends to overstate the atoms' thermal motion, and makes other values that hang on the lowest modes less sure. In S1 44% of the rms force at 600 K isn't harmonic, so its values at that temperature and above are rough. For Pb in S1 41% of the rms force isn't harmonic at 300 K, so that element's motion is rough from there. No separate long-range electric term is added to the phonons, so the splitting of longitudinal from transverse optical modes is missing at Γ and rough near it.

## Optical properties of PtPb3Cl10 in polymorph S1

It is one ordered structure, in space group P-1.

#### Set-up

The cell has 28 atoms, and these vectors in Å, which fix the axes x, y and z and all fractional coordinates: a₁ = (6.6021, -0.0022, -0.0097); a₂ = (0.6723, 9.8737, -0.0238); a₃ = (2.1293, -0.0290, 11.5159). The ground state is that of r²SCAN+rVV10 in VASP, at 600 eV on a 4×3×2 mesh, with 272 valence electrons.

```
       N       E                     dE             d eps       ncg     rms          rms(c)
DAV:   1    -0.582899351802E+03   -0.58290E+03   -0.48524E+00  5180   0.134E+01    0.728E+00
DAV:   2    -0.582735690701E+03    0.16366E+00   -0.60136E-01  6840   0.545E+00    0.225E+00
DAV:   3    -0.582758173231E+03   -0.22483E-01   -0.21134E-01  6070   0.155E+00    0.160E+00
DAV:   4    -0.582758891364E+03   -0.71813E-03   -0.21676E-02  6650   0.646E-01    0.922E-01
DAV:   5    -0.582760202160E+03   -0.13108E-02   -0.89360E-03  5830   0.562E-01    0.396E-01
DAV:   6    -0.582759376453E+03    0.82571E-03   -0.17966E-03  6540   0.297E-01    0.186E-01
DAV:   7    -0.582759448653E+03   -0.72201E-04   -0.55839E-04  6800   0.813E-02    0.204E-01
DAV:   8    -0.582759444119E+03    0.45348E-05   -0.66897E-05  5510   0.354E-02
   1 F= -.58275944E+03 E0= -.58275944E+03  d E =-.136577E-41
```

Its density was then held while many empty bands were found on other meshes. ε₂ is the sum of the squared dipoles of all the vertical transitions at each energy, integrated by tetrahedra, and ε₁ follows from it by the Kramers–Kronig relation. This treats electrons and holes as independent, so it has no excitons, no local fields and no transitions that need a phonon. These are the optical run's main settings.

```
ENCUT = 600
NBANDS = 351
ISMEAR = -5
SIGMA = 0.03
METAGGA = R2SCAN
LUSE_VDW = True
BPARAM = 11.95
CPARAM = 0.0093
ICHARG = 11
LOPTICS = True
OMEGAMAX = 120
NEDOS = 12001
CSHIFT = 1e-06
```

#### Convergence

On the 3×2×2 mesh VASP's real part begins with the static tensor:

```
  frequency dependent      REAL DIELECTRIC FUNCTION (independent particle, no local field effects) density-density
     E(ev)        X           Y           Z          XY          YZ          ZX
    0.000000    4.923702    5.081224    5.001912   -0.020558    0.033246   -0.062916
```

On the 4×3×3 mesh VASP's real part begins with the static tensor:

```
  frequency dependent      REAL DIELECTRIC FUNCTION (independent particle, no local field effects) density-density
     E(ev)        X           Y           Z          XY          YZ          ZX
    0.000000    4.926234    5.079124    4.993105   -0.020442    0.033487   -0.065823
```

| Mesh | Distinct points | Bands | Complete to (eV) | Least direct gap (eV) | ε₁(0) along x | Along y | Along z | Mean |
| --- | --- | --- | --- | --- | --- | --- | --- | --- |
| 3×2×2 | 8 | 360 | 24.43 | 1.891 | 4.924 | 5.081 | 5.002 | 5.002 |
| 4×3×3 | 19 | 360 | 24.26 | 1.891 | 4.926 | 5.079 | 4.993 | 4.999 |

A run is complete up to its top band's lowest level, measured from the valence top. VASP rounds the number of bands up to suit its processors, so two meshes can have unlike numbers. The finer mesh is the one used from here on. As a check, the static limit was also summed directly from the dipoles at the mesh's points, as ε = 1 + (8π e²/V) Σ w r²/ΔE, where r² is the squared dipole as a mean over x, y and z, with e² = 14.400 eV Å, V = 750.91 Å³ and w each point's weight with its spins. That gives 4.995, against 4.999 from VASP. Up to 22 eV, where both runs are complete, this sum is 4.936 on the coarser mesh and 4.929 on the finer. The table shows how this sum and the oscillator strengths build up with the transitions' energy.

| Up to (eV) | ε₁(0) so far | Electrons' worth of strength |
| --- | --- | --- |
| 2 | 1.003 | 0.01 |
| 3 | 1.222 | 0.84 |
| 4 | 1.638 | 3.61 |
| 5 | 2.022 | 7.95 |
| 6 | 2.954 | 23.54 |
| 7 | 3.485 | 35.52 |
| 8 | 3.689 | 41.63 |
| 9 | 3.773 | 44.91 |
| 10 | 3.879 | 50.19 |
| 12 | 4.311 | 78.81 |
| 14 | 4.586 | 103.67 |
| 16 | 4.738 | 122.10 |
| 18 | 4.827 | 135.98 |
| 20 | 4.880 | 146.24 |
| 22 | 4.929 | 158.16 |
| 24 | 4.949 | 163.67 |
| 26 | 4.959 | 167.32 |
| 28 | 4.966 | 169.80 |
| 30 | 4.969 | 171.54 |
| all | 4.995 | 192.42 |

A complete set of bands would give about the cell's 272 electrons, so 80 are missing, all in transitions above 24.26 eV. One electron's strength at the energy ΔE adds (4π e² ħ²/mV)/ΔE² = 1.84 eV²/ΔE² to the static permittivity. So the permittivity here is too low, by at most 80 × 1.84/24.26² = 0.25, and by less as far as those transitions lie higher.

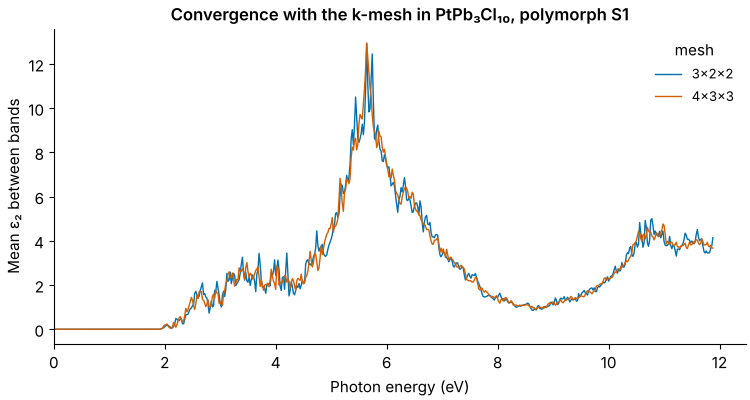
The mean ε₂ of transitions between bands on each k-mesh, as calculated, with no shift and no further smoothing.

#### The gap

The band edges were sought on the finer mesh and in a further run at the held density, at Γ and at the band edges' own points. These are VASP's levels in eV round the gap, where the edges and the least direct gap lie.

```
 k-point     2 :       0.0000    0.5000    0.0000
  band No.  band energies     occupation
    135       0.7902      2.00000
    136       0.9670      2.00000
    137       2.9317      0.00000
    138       3.1054      0.00000
 k-point     3 :       0.5000    0.0000    0.0000
  band No.  band energies     occupation
    135       0.7788      2.00000
    136       0.8873      2.00000
    137       2.8264      0.00000
    138       3.1137      0.00000
 k-point     1 :       0.0000    0.0000    0.0000
  band No.  band energies     occupation
    135       0.6181      2.00000
    136       0.9569      2.00000
    137       2.8484      0.00000
    138       3.0772      0.00000
```

So r²SCAN+rVV10 has the valence top at (0, 0.5, 0) and the conduction bottom at (0.5, 0, 0), and its gap is 2.8264 − 0.9670 = 1.859 eV. The least direct gap is 1.891 eV, at Γ.

A semilocal functional tends to make gaps too narrow, so the levels were calculated again in the hybrid HSE06. A gap needs fewer k-points than a spectrum does. It was run at 500 eV on a 3×2×2 mesh, with the band edges' own points added at no weight where the mesh lacks them. r²SCAN was run first with the same settings and no rVV10, to give the starting orbitals and a gap to compare with.

```
 k-point     3 :       0.0000    0.5000    0.0000
  band No.  band energies     occupation
    135       0.8003      2.00000
    136       0.9756      2.00000
    137       2.9478      0.00000
    138       3.1231      0.00000
 k-point     9 :       0.5000    0.0000    0.0000
  band No.  band energies     occupation
    135       0.7890      2.00000
    136       0.8960      2.00000
    137       2.8449      0.00000
    138       3.1303      0.00000
 k-point     1 :       0.0000    0.0000    0.0000
  band No.  band energies     occupation
    135       0.6257      2.00000
    136       0.9661      2.00000
    137       2.8666      0.00000
    138       3.0963      0.00000
```

Its gap is 2.8449 − 0.9756 = 1.869 eV, and its least direct gap among these few points 1.901 eV. The hybrid then took these settings and cycles.

```
ENCUT = 500
NBANDS = 160
GGA = PE
LHFCALC = True
HFSCREEN = 0.20787
PRECFOCK = Fast
```

```
       N       E                     dE             d eps       ncg     rms          rms(c)
DAV:   1    -0.116804998094E+03   -0.11680E+03   -0.16589E+01  4200   0.400E+01    0.438E+00
DAV:   2    -0.116698181254E+03    0.10682E+00   -0.81896E-01  4580   0.488E+00    0.405E+00
DAV:   3    -0.116563135425E+03    0.13505E+00   -0.18016E-01  4260   0.374E+00    0.315E+00
DAV:   4    -0.116515164907E+03    0.47971E-01   -0.75444E-02  4100   0.240E+00    0.250E+00
DAV:   5    -0.116497784790E+03    0.17380E-01   -0.23608E-02  3100   0.140E+00    0.186E+00
DAV:   6    -0.116491508333E+03    0.62765E-02   -0.10724E-02  3560   0.826E-01    0.139E+00
DAV:   7    -0.116489167853E+03    0.23405E-02   -0.33507E-03  3060   0.491E-01    0.102E+00
DAV:   8    -0.116488202623E+03    0.96523E-03   -0.11872E-03  2360   0.290E-01    0.760E-01
DAV:   9    -0.116487788259E+03    0.41436E-03   -0.53718E-04  1620   0.197E-01    0.565E-01
DAV:  10    -0.116487595287E+03    0.19297E-03   -0.32068E-04  1500   0.146E-01
   1 F= -.11648760E+03 E0= -.11648760E+03  d E =-.403955E-92
```

These are its levels at every point that was run.

```
 k-point     1 :       0.0000    0.0000    0.0000
  band No.  band energies     occupation
    135       0.2018      2.00000
    136       0.4085      2.00000
    137       3.1990      0.00000
    138       3.4623      0.00000
 k-point     2 :       0.3333    0.0000    0.0000
  band No.  band energies     occupation
    135       0.1904      2.00000
    136       0.3770      2.00000
    137       3.2199      0.00000
    138       3.5054      0.00000
 k-point     3 :       0.0000    0.5000    0.0000
  band No.  band energies     occupation
    135       0.1999      2.00000
    136       0.4643      2.00000
    137       3.3031      0.00000
    138       3.4906      0.00000
 k-point     4 :       0.3333    0.5000    0.0000
  band No.  band energies     occupation
    135       0.2065      2.00000
    136       0.3566      2.00000
    137       3.3033      0.00000
    138       3.4689      0.00000
 k-point     5 :       0.0000    0.0000    0.5000
  band No.  band energies     occupation
    135       0.2658      2.00000
    136       0.2715      2.00000
    137       3.2253      0.00000
    138       3.5545      0.00000
 k-point     6 :       0.3333    0.0000    0.5000
  band No.  band energies     occupation
    135       0.1433      2.00000
    136       0.2364      2.00000
    137       3.2133      0.00000
    138       3.4787      0.00000
 k-point     7 :       0.0000    0.5000    0.5000
  band No.  band energies     occupation
    135       0.2185      2.00000
    136       0.2876      2.00000
    137       3.3284      0.00000
    138       3.5710      0.00000
 k-point     8 :       0.3333    0.5000    0.5000
  band No.  band energies     occupation
    135       0.2006      2.00000
    136       0.2331      2.00000
    137       3.2954      0.00000
    138       3.4462      0.00000
 k-point     9 :       0.5000    0.0000    0.0000
  band No.  band energies     occupation
    135       0.1643      2.00000
    136       0.3896      2.00000
    137       3.1823      0.00000
    138       3.4938      0.00000
```

The valence top lies at (0, 0.5, 0) and the conduction bottom at (0.5, 0, 0), so the gap is 3.1823 − 0.4643 = 2.718 eV. Among these points the least direct gap is 2.791 eV, at Γ. At the same settings the hybrid thus changes the gap by +0.849 eV. Those settings, with no rVV10, a lower cutoff and fewer points, take the gap from r²SCAN+rVV10's 1.859 to 1.869 eV, which no error bar here covers. Against the gap of the spectrum's own bands, HSE06's lies 2.7180 − 1.8594 = 0.8586 eV higher. Moving all their empty levels up by that puts their least direct gap at 1.891 + 0.859 = 2.75 eV.

For an error bar both were run again on a 2×1×1 mesh. First r²SCAN, then HSE06:

```
 k-point     3 :       0.0000    0.5000    0.0000
  band No.  band energies     occupation
    135       0.7959      2.00000
    136       0.9751      2.00000
    137       2.9501      0.00000
    138       3.1225      0.00000
 k-point     2 :       0.5000    0.0000    0.0000
  band No.  band energies     occupation
    135       0.7857      2.00000
    136       0.8926      2.00000
    137       2.8468      0.00000
    138       3.1305      0.00000
```

```
 k-point     3 :       0.0000    0.5000    0.0000
  band No.  band energies     occupation
    135       0.2040      2.00000
    136       0.4651      2.00000
    137       3.2994      0.00000
    138       3.4877      0.00000
 k-point     2 :       0.5000    0.0000    0.0000
  band No.  band energies     occupation
    135       0.1579      2.00000
    136       0.3769      2.00000
    137       3.1927      0.00000
    138       3.4972      0.00000
```

Here the gaps are 2.8468 − 0.9751 = 1.872 eV and 3.1927 − 0.4651 = 2.728 eV, so the hybrid's change is +0.856 eV. HSE06's gaps on the two meshes differ by |2.7180 − 2.7276| = 0.0096 eV.

Heavy atoms' orbitals make up part of the band edges, so r²SCAN was also run with spinors and spin–orbit coupling, self-consistently on a 2×2×1 mesh with the band edges' own points added. These are the edges without the coupling, and then with it, where each level holds one electron.

```
 k-point     3 :       0.0000    0.5000    0.0000
  band No.  band energies     occupation
    135       0.7963      2.00000
    136       0.9762      2.00000
    137       2.9508      0.00000
    138       3.1252      0.00000
 k-point     2 :       0.5000    0.0000    0.0000
  band No.  band energies     occupation
    135       0.7875      2.00000
    136       0.8942      2.00000
    137       2.8477      0.00000
    138       3.1333      0.00000
```

```
 k-point     3 :       0.0000    0.5000    0.0000
  band No.  band energies     occupation
    269       0.7981      1.00000
    270       0.7981      1.00000
    271       0.9852      1.00000
    272       0.9852      1.00000
    273       2.9467      0.00000
    274       2.9467      0.00000
    275       3.1138      0.00000
    276       3.1138      0.00000
 k-point     2 :       0.5000    0.0000    0.0000
  band No.  band energies     occupation
    269       0.8152      1.00000
    270       0.8152      1.00000
    271       0.9328      1.00000
    272       0.9328      1.00000
    273       2.8422      0.00000
    274       2.8422      0.00000
    275       3.1235      0.00000
    276       3.1235      0.00000
```

The gap goes from 2.8477 − 0.9762 = 1.872 eV to 2.8422 − 0.9852 = 1.857 eV, a change of -0.014 eV. Added to HSE06's gap, that gives 2.70 eV. The spectrum below leaves the coupling out.

#### Which transitions are allowed

A transition's oscillator strength along an axis is f = ΔE |r|² / (ħ²/2m), with r the dipole between its two states, read from VASP's file WAVEDER. It is added up over degenerate levels, for one spin. ħ²/2m is 3.810 eV Å². Here and below, physical constants are CODATA's. V1 is the highest filled band and C1 the lowest empty one. Here a transition counts as allowed if f reaches 0.05 along some axis, as forbidden if it stays under 0.001, and as weak in between. These are the lowest at the points of the further run, among those from at most the 11 highest filled bands to at most the 7 lowest empty ones, with r²SCAN+rVV10's own energies.

At Γ:

| ΔE (eV) | From | To | r² along x, y, z (Å²) | f along x | f along y | f along z | Kind |
| --- | --- | --- | --- | --- | --- | --- | --- |
| 1.891 | V1 (Cl p 49%, Pt d 33% and Pb s 16%) | C1 (Pt d 59% and Cl p 33%) | 0.0000, 0.0000, 0.0000 | 0.0000 | 0.0000 | 0.0000 | forbidden |
| 2.120 | V1 (Cl p 49%, Pt d 33% and Pb s 16%) | C2 (Pt d 60% and Cl p 35%) | 0.0000, 0.0000, 0.0000 | 0.0000 | 0.0000 | 0.0000 | forbidden |
| 2.230 | V2 (Cl p 74% and Pb s 24%) | C1 (Pt d 59% and Cl p 33%) | 0.0014, 0.0992, 0.0001 | 0.0008 | 0.0581 | 0.0001 | allowed |
| 2.256 | V3 (Cl p 70% and Pb s 29%) | C1 (Pt d 59% and Cl p 33%) | 0.0001, 0.0919, 0.0024 | 0.0001 | 0.0544 | 0.0014 | allowed |
| 2.293 | V4 (Cl p 53%, Pt d 33% and Pb s 12%) | C1 (Pt d 59% and Cl p 33%) | 0.0000, 0.0000, 0.0000 | 0.0000 | 0.0000 | 0.0000 | forbidden |
| 2.329 | V5 (Cl p 54% and Pt d 38%) | C1 (Pt d 59% and Cl p 33%) | 0.0000, 0.0000, 0.0000 | 0.0000 | 0.0000 | 0.0000 | forbidden |
| 2.369 | V6 (Cl p 84% and Pt d 13%) | C1 (Pt d 59% and Cl p 33%) | 0.0000, 0.0000, 0.0000 | 0.0000 | 0.0000 | 0.0000 | forbidden |
| 2.389 | V1 (Cl p 49%, Pt d 33% and Pb s 16%) | C3 (Pt d 60% and Cl p 37%) | 0.0000, 0.0000, 0.0000 | 0.0000 | 0.0000 | 0.0000 | forbidden |
| 2.401 | V7 (Cl p 79% and Pb s 19%) | C1 (Pt d 59% and Cl p 33%) | 0.0018, 0.0717, 0.0399 | 0.0012 | 0.0452 | 0.0251 | weak |
| 2.459 | V2 (Cl p 74% and Pb s 24%) | C2 (Pt d 60% and Cl p 35%) | 0.0423, 0.0183, 0.0164 | 0.0273 | 0.0118 | 0.0106 | weak |
| 2.475 | V1 (Cl p 49%, Pt d 33% and Pb s 16%) | C4 (Pt d 59% and Cl p 38%) | 0.0000, 0.0000, 0.0000 | 0.0000 | 0.0000 | 0.0000 | forbidden |
| 2.481 | V8 (Cl p 59% and Pt d 36%) | C1 (Pt d 59% and Cl p 33%) | 0.0000, 0.0000, 0.0000 | 0.0000 | 0.0000 | 0.0000 | forbidden |

At (0, 0.5, 0):

| ΔE (eV) | From | To | r² along x, y, z (Å²) | f along x | f along y | f along z | Kind |
| --- | --- | --- | --- | --- | --- | --- | --- |
| 1.965 | V1 (Cl p 51%, Pt d 26% and Pb s 22%) | C1 (Pt d 60% and Cl p 35%) | 0.0000, 0.0000, 0.0000 | 0.0000 | 0.0000 | 0.0000 | forbidden |
| 2.138 | V1 (Cl p 51%, Pt d 26% and Pb s 22%) | C2 (Pt d 60% and Cl p 35%) | 0.0000, 0.0000, 0.0000 | 0.0000 | 0.0000 | 0.0000 | forbidden |
| 2.142 | V2 (Cl p 55% and Pt d 35%) | C1 (Pt d 60% and Cl p 35%) | 0.0000, 0.0000, 0.0000 | 0.0000 | 0.0000 | 0.0000 | forbidden |
| 2.315 | V2 (Cl p 55% and Pt d 35%) | C2 (Pt d 60% and Cl p 35%) | 0.0000, 0.0000, 0.0000 | 0.0000 | 0.0000 | 0.0000 | forbidden |
| 2.380 | V1 (Cl p 51%, Pt d 26% and Pb s 22%) | C3 (Pt d 60% and Cl p 37%) | 0.0000, 0.0000, 0.0000 | 0.0000 | 0.0000 | 0.0000 | forbidden |
| 2.401 | V3 (Cl p 84%) | C1 (Pt d 60% and Cl p 35%) | 0.0000, 0.0000, 0.0000 | 0.0000 | 0.0000 | 0.0000 | forbidden |
| 2.443 | V4 (Cl p 65% and Pb s 33%) | C1 (Pt d 60% and Cl p 35%) | 0.0104, 0.0737, 0.0069 | 0.0067 | 0.0473 | 0.0044 | weak |
| 2.461 | V5 (Cl p 87% and Pt d 12%) | C1 (Pt d 60% and Cl p 35%) | 0.0000, 0.0000, 0.0000 | 0.0000 | 0.0000 | 0.0000 | forbidden |
| 2.473 | V1 (Cl p 51%, Pt d 26% and Pb s 22%) | C4 (Pt d 59% and Cl p 39%) | 0.0000, 0.0000, 0.0000 | 0.0000 | 0.0000 | 0.0000 | forbidden |
| 2.477 | V6 (Cl p 53%, Pt d 33% and Pb s 11%) | C1 (Pt d 60% and Cl p 35%) | 0.0000, 0.0000, 0.0000 | 0.0000 | 0.0000 | 0.0000 | forbidden |
| 2.549 | V7 (Cl p 60% and Pt d 33%) | C1 (Pt d 60% and Cl p 35%) | 0.0000, 0.0000, 0.0000 | 0.0000 | 0.0000 | 0.0000 | forbidden |
| 2.557 | V2 (Cl p 55% and Pt d 35%) | C3 (Pt d 60% and Cl p 37%) | 0.0000, 0.0000, 0.0000 | 0.0000 | 0.0000 | 0.0000 | forbidden |

At (0.5, 0, 0):

| ΔE (eV) | From | To | r² along x, y, z (Å²) | f along x | f along y | f along z | Kind |
| --- | --- | --- | --- | --- | --- | --- | --- |
| 1.939 | V1 (Cl p 44%, Pt d 30% and Pb s 25%) | C1 (Pt d 60% and Cl p 33%) | 0.0000, 0.0000, 0.0000 | 0.0000 | 0.0000 | 0.0000 | forbidden |
| 2.048 | V2 (Cl p 48% and Pt d 44%) | C1 (Pt d 60% and Cl p 33%) | 0.0000, 0.0000, 0.0000 | 0.0000 | 0.0000 | 0.0000 | forbidden |
| 2.224 | V3 (Cl p 49%, Pt d 39% and Pb s 11%) | C1 (Pt d 60% and Cl p 33%) | 0.0000, 0.0000, 0.0000 | 0.0000 | 0.0000 | 0.0000 | forbidden |
| 2.226 | V1 (Cl p 44%, Pt d 30% and Pb s 25%) | C2 (Pt d 59% and Cl p 36%) | 0.0000, 0.0000, 0.0000 | 0.0000 | 0.0000 | 0.0000 | forbidden |
| 2.275 | V4 (Cl p 57% and Pt d 40%) | C1 (Pt d 60% and Cl p 33%) | 0.0000, 0.0000, 0.0000 | 0.0000 | 0.0000 | 0.0000 | forbidden |
| 2.335 | V2 (Cl p 48% and Pt d 44%) | C2 (Pt d 59% and Cl p 36%) | 0.0000, 0.0000, 0.0000 | 0.0000 | 0.0000 | 0.0000 | forbidden |
| 2.335 | V5 (Cl p 62% and Pb s 36%) | C1 (Pt d 60% and Cl p 33%) | 0.0127, 0.0435, 0.0710 | 0.0078 | 0.0267 | 0.0435 | weak |
| 2.378 | V1 (Cl p 44%, Pt d 30% and Pb s 25%) | C3 (Pt d 59% and Cl p 37%) | 0.0000, 0.0000, 0.0000 | 0.0000 | 0.0000 | 0.0000 | forbidden |
| 2.390 | V6 (Cl p 84% and Pt d 14%) | C1 (Pt d 60% and Cl p 33%) | 0.0000, 0.0000, 0.0000 | 0.0000 | 0.0000 | 0.0000 | forbidden |
| 2.432 | V7 (Cl p 74% and Pb s 24%) | C1 (Pt d 60% and Cl p 33%) | 0.0013, 0.0497, 0.0430 | 0.0008 | 0.0317 | 0.0274 | weak |
| 2.460 | V8 (Cl p 65% and Pb s 22%) | C1 (Pt d 60% and Cl p 33%) | 0.0000, 0.0000, 0.0000 | 0.0000 | 0.0000 | 0.0000 | forbidden |
| 2.476 | V1 (Cl p 44%, Pt d 30% and Pb s 25%) | C4 (Pt d 60% and Cl p 37%) | 0.0000, 0.0000, 0.0000 | 0.0000 | 0.0000 | 0.0000 | forbidden |

The lowest transition, at Γ, goes from Cl p 49%, Pt d 33% and Pb s 16% to Pt d 59% and Cl p 33%. It is forbidden. The lowest allowed one at the points listed lies 0.339 eV higher, at Γ.

#### The spectrum

These are rows of VASP's imaginary part, every 0.1 eV and then every 0.5, on the 4×3×3 mesh, from just under the gap, before any shift.

```
  frequency dependent IMAGINARY DIELECTRIC FUNCTION (independent particle, no local field effects) density-density
     E(ev)      X         Y         Z        XY        YZ        ZX
    1.600000    0.000000    0.000000    0.000000    0.000000    0.000000    0.000000
    1.700000    0.000000    0.000000    0.000000    0.000000    0.000000    0.000000
    1.800000    0.000000    0.000000    0.000000    0.000000    0.000000    0.000000
    1.900000    0.001062    0.000346    0.000927   -0.000103    0.000309   -0.000565
    2.000000    0.273401    0.101735    0.191437    0.004451    0.037985   -0.144354
    2.100000    0.051921    0.061428    0.039397    0.006902    0.003814   -0.028960
    2.200000    0.044762    0.104998    0.096925   -0.002391   -0.014352    0.008499
    2.300000    0.275176    0.855786    0.306836    0.063749    0.160379   -0.031626
    2.400000    0.394978    1.295031    0.548022   -0.197996    0.453009   -0.012665
    2.500000    0.801981    1.945634    1.194773    0.262674    0.537212    0.145161
    2.600000    0.754853    1.871048    1.461194   -0.024158    0.504446    0.206591
    2.700000    1.223755    1.595013    1.095446    0.189365    0.252423   -0.057680
    2.800000    0.929797    1.147264    0.804850    0.026716   -0.051989    0.007525
    2.900000    1.535474    1.259242    1.034549   -0.108991   -0.246587    0.017667
    3.000000    1.447397    1.462637    0.911075    0.116757   -0.040156    0.271901
    3.100000    2.054197    2.400211    1.805255   -0.096815   -0.511648    0.295454
    3.200000    2.058389    2.555391    2.543858    0.153731   -0.176644    0.495562
    3.300000    2.715851    2.219590    2.355173   -0.165667    0.077158   -0.195008
    3.400000    2.789305    3.220588    2.283038    0.191913    0.056345   -0.286560
    3.500000    2.427346    3.328388    2.064272    0.224978   -0.094848   -0.087401
    3.600000    2.701446    2.446737    1.961338    0.271249   -0.324230    0.070648
    3.700000    2.221353    2.712270    2.395005   -0.055009   -0.394718    0.223961
    3.800000    2.192762    2.619985    1.494317   -0.116278    0.015612    0.099973
    3.900000    2.255275    2.181638    2.092496   -0.096728   -0.437017    0.169050
    4.000000    1.571091    1.527781    1.846359    0.085527   -0.067015    0.049592
    4.100000    2.311987    1.767225    1.915582   -0.434136   -0.244240    0.508354
    4.200000    1.805822    2.204719    2.195586   -0.590048   -0.333115    0.592482
    4.300000    2.536242    1.834598    2.498042   -0.041884   -0.295507    0.829200
    4.400000    2.013992    2.303145    2.532491    0.015512   -0.114353    0.550369
    4.500000    1.581453    1.698630    2.841563    0.125109   -0.201611    0.526598
    4.600000    3.458590    2.254189    3.271115    0.104970   -0.026629   -0.022566
    4.700000    3.722997    3.099838    3.500345   -0.360433    0.063079   -0.381222
    4.800000    2.705992    3.045098    3.807701    0.096719   -0.273157    0.119880
    4.900000    3.761143    3.817939    5.012687    0.296071   -0.265601    0.087960
    5.000000    4.546921    3.431764    6.082975    0.124317   -0.376639   -0.442810
    5.100000    4.925749    3.763279    5.873047    0.104019   -0.128127   -0.392602
    5.200000    6.189651    4.250283    6.691293   -0.059203   -0.220932   -0.882273
    5.300000    6.508317    4.849344    8.824237   -0.178402   -0.658917   -1.225919
    5.400000    7.620834    6.494018    9.737748   -0.164724   -0.567955   -0.955632
    5.500000    8.010483    9.307686   10.573906   -0.431510   -0.325802   -0.725108
    5.600000    9.551329   12.596302    9.728860    1.615019    1.442386    0.158545
    5.700000    9.981274   12.794696    9.787436    1.421133    0.577347   -0.016367
    5.800000    8.882127    9.414233    8.240879    0.029852    0.732966   -0.306069
    5.900000    8.003888   10.513088    7.769813   -0.393326    0.222518   -1.109742
    6.000000    7.042660    8.157216    7.242829   -0.530911    0.831325   -0.559210
    6.100000    7.200439    7.910413    6.691563   -0.612558    0.948436   -0.989363
    6.200000    6.091264    6.688907    5.626724   -0.868515    0.266517   -0.820454
    6.300000    6.366466    6.647058    5.705371   -0.622902    0.831708   -1.326521
    6.400000    5.510492    5.450996    6.699437   -0.790799    0.788345   -1.208749
    6.500000    5.106394    5.789971    5.869115   -0.501831    0.548962   -1.157444
    6.600000    4.714206    5.024104    5.755324   -0.315283    0.671367   -1.141530
    6.700000    4.394536    4.405515    5.246378   -0.212348    0.996205   -0.891387
    6.800000    4.103816    4.118166    3.884748   -0.082108    0.311409   -0.460123
    6.900000    4.034275    3.756644    4.310697   -0.330228    0.194341   -0.288284
    7.000000    3.878153    3.103661    3.395947    0.098145    0.268992   -0.366871
    7.100000    3.906748    3.015161    3.050088   -0.076902    0.074611   -0.042235
    7.200000    3.572196    3.108091    2.685990   -0.371781    0.315744   -0.347277
    7.300000    3.235321    2.660108    2.483556   -0.234103    0.281474   -0.113355
    7.400000    3.220763    2.768570    2.325716   -0.341087    0.339151   -0.070635
    7.500000    2.371226    2.293908    1.960509   -0.311951    0.283957   -0.187688
    7.600000    2.193401    2.807001    2.202988   -0.232193    0.005777    0.112392
    7.700000    1.831261    2.169303    1.695267   -0.102501    0.080433    0.142641
    7.800000    1.647962    1.874501    1.536232   -0.078193    0.010711   -0.042631
    7.900000    1.642331    1.534177    1.300486    0.097861   -0.059530    0.058934
    8.000000    1.556204    1.329708    1.226221    0.014872   -0.075877   -0.056507
    8.100000    1.268150    1.358701    1.156556   -0.113593   -0.087443    0.019914
    8.200000    1.012736    1.583400    0.972033   -0.135718   -0.070930    0.005460
    8.300000    1.084933    1.267657    0.887962   -0.234819   -0.068829    0.048079
    8.400000    1.228576    1.117622    0.961556   -0.038086   -0.038448    0.073656
    8.500000    1.184527    1.207101    0.850595    0.020437   -0.049611    0.003336
    8.600000    1.002544    1.040739    0.864588   -0.059660   -0.054941   -0.027547
    8.700000    1.020683    0.872884    0.870726   -0.171775   -0.047884   -0.017998
    8.800000    1.023609    0.948955    1.000130   -0.112285   -0.022102   -0.067121
    8.900000    1.308618    1.016506    1.003922   -0.022504   -0.065425   -0.048631
    9.000000    1.426387    1.059663    1.231636   -0.140161   -0.150564   -0.040791
    9.100000    1.377689    1.052673    1.226036   -0.054667   -0.136616    0.100408
    9.200000    1.239791    1.225608    1.357493    0.006647   -0.116796   -0.071722
    9.300000    1.586478    1.255859    1.313501   -0.007107   -0.142762   -0.062921
    9.400000    1.500786    1.555764    1.232455    0.049279   -0.144343   -0.067339
    9.500000    1.635870    1.638293    1.342406    0.268344   -0.002278   -0.036153
    9.600000    1.787414    1.730583    1.500000    0.097517    0.003388   -0.042251
    9.700000    1.648546    1.758663    1.378946    0.092801    0.143264    0.008421
    9.800000    2.072422    1.880114    1.969071    0.021990    0.006670    0.160356
    9.900000    2.417090    2.007076    2.065030    0.174641    0.011017   -0.000693
   10.000000    2.444383    2.081194    2.288203   -0.021681    0.043339   -0.132454
   10.100000    2.886048    2.327499    2.412414    0.147669    0.005345    0.014257
   10.200000    2.872697    2.276413    2.796743    0.138901   -0.067416    0.083905
   10.300000    3.042458    2.758970    3.282599   -0.028041   -0.090454    0.426151
   10.400000    3.477270    2.985757    3.322855    0.071312   -0.252546    0.460885
   10.500000    4.109850    3.595142    4.252603    0.249386   -0.355866    0.515804
   10.600000    4.094273    3.635767    4.117967    0.360987   -0.244838    0.388774
   10.700000    4.853544    4.340604    4.699087    0.195425   -0.253949    0.638710
   10.800000    4.016116    4.062162    4.528626    0.102982   -0.292880    0.519174
   10.900000    4.234525    3.957418    4.288481    0.222387    0.007540    0.502530
   11.000000    4.459925    5.278836    4.355622    0.160674    0.040350    0.564660
   11.100000    4.140183    3.641779    3.759935   -0.100816   -0.099234    0.453024
   11.200000    3.947697    3.750178    3.730999   -0.045112   -0.274708    0.083233
   11.300000    4.039567    3.511869    3.740780    0.017060   -0.038395   -0.052916
   11.400000    3.687391    3.642321    3.757957   -0.078062   -0.257458   -0.000965
   11.500000    3.821183    3.621832    3.972635   -0.224171   -0.001202   -0.044985
   11.600000    3.891060    4.233811    4.123752    0.164876    0.004831   -0.116688
   11.700000    3.735533    4.082624    3.983950    0.011658   -0.003660   -0.010048
   11.800000    3.570151    3.908256    3.635490   -0.097006    0.068605   -0.107605
   12.000000    3.235265    3.662242    3.564489   -0.089193    0.166237    0.126485
   12.500000    3.533334    3.630812    3.206667    0.166316    0.121026    0.284211
   13.000000    2.450703    2.704007    2.852478   -0.021556    0.152619   -0.127446
   13.500000    2.225943    2.079449    2.045477    0.081201    0.004240   -0.030682
   14.000000    2.362454    2.058202    1.932358   -0.026824   -0.052525   -0.062491
   14.500000    1.998332    1.874569    1.996966    0.075085   -0.045327    0.071955
   15.000000    1.791328    1.561203    1.907994    0.049903   -0.065180    0.176080
   15.500000    1.577439    1.531835    1.698350    0.100449    0.048155   -0.003144
   16.000000    1.343945    1.508459    1.528277    0.017188    0.013115   -0.000245
   16.500000    1.298095    1.244168    1.316948    0.052838   -0.056949   -0.052913
   17.000000    1.184877    1.228623    1.148123   -0.028568   -0.065216   -0.052700
   17.500000    1.041603    0.982438    1.089385   -0.002103    0.010741    0.050490
   18.000000    0.927988    0.915309    0.966375   -0.041605    0.038656    0.017836
   18.500000    0.821844    0.861954    0.835967   -0.014334    0.043818    0.002412
   19.000000    0.786743    0.796214    0.797654   -0.033692    0.023873   -0.020668
   19.500000    0.665348    0.694919    0.661676    0.022144    0.028470    0.000882
   20.000000    0.735332    0.782228    0.792843   -0.049771    0.019836    0.075115
   20.500000    0.930954    0.954100    0.955795    0.009464   -0.043723    0.112305
   21.000000    0.908075    0.791268    0.880728    0.033234   -0.064985   -0.041931
   21.500000    0.762529    0.839265    0.698724    0.033396   -0.026074    0.028424
   22.000000    0.656642    0.702274    0.639133   -0.013154    0.051917   -0.091907
   22.500000    0.346211    0.352605    0.406282   -0.004512   -0.016300    0.029038
   23.000000    0.312414    0.294887    0.279733   -0.006389    0.001083    0.000672
   23.500000    0.279832    0.279189    0.294681   -0.003665   -0.012395    0.002033
   24.000000    0.241014    0.223554    0.240382    0.010322   -0.003302   -0.000132
```

Every transition under 30 eV was moved up by the 0.859 eV that brings the gap to HSE06's, with its dipole kept, and ε₁ was found again. That takes the mean static permittivity from 5.00 to 4.51, with principal values from 4.41 to 4.59.

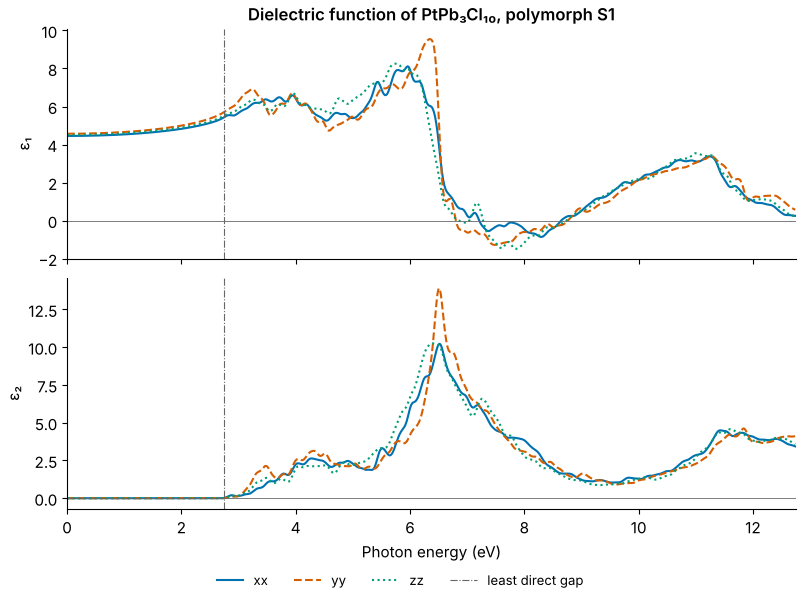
The real (top) and imaginary (bottom) diagonal parts of the dielectric tensor from independent transitions in r²SCAN+rVV10, moved up by 0.86 eV to HSE06's gap, smoothed by 0.05 eV.

The table gives the tensor that results, in the axes above, each value as a mean over 0.02 eV. The complex index is n + ik = √ε, the absorption coefficient is α = 4πk/λ, and the reflectance face on is |(√ε − 1)/(√ε + 1)|². In the table n, k and α are those of the mean of the tensor's diagonal, and R is the mean over its three principal polarisations.

| Energy (eV) | ε₁ xx | ε₁ yy | ε₁ zz | ε₁ xy | ε₁ xz | ε₁ yz | ε₂ xx | ε₂ yy | ε₂ zz | ε₂ xy | ε₂ xz | ε₂ yz | n | k | α (1/µm) | R (%) |
| --- | --- | --- | --- | --- | --- | --- | --- | --- | --- | --- | --- | --- | --- | --- | --- | --- |
| 0.0 | 4.45 | 4.57 | 4.51 | -0.02 | -0.06 | 0.03 | 0.00 | 0.00 | 0.00 | 0.00 | 0.00 | 0.00 | 2.123 | 0.000 | 0.00 | 12.9 |
| 0.5 | 4.47 | 4.59 | 4.53 | -0.02 | -0.06 | 0.03 | 0.00 | 0.00 | 0.00 | 0.00 | 0.00 | 0.00 | 2.128 | 0.000 | 0.00 | 13.0 |
| 1.0 | 4.53 | 4.66 | 4.59 | -0.02 | -0.06 | 0.03 | 0.00 | 0.00 | 0.00 | 0.00 | 0.00 | 0.00 | 2.143 | 0.000 | 0.00 | 13.2 |
| 1.5 | 4.64 | 4.78 | 4.70 | -0.02 | -0.06 | 0.03 | 0.00 | 0.00 | 0.00 | 0.00 | 0.00 | 0.00 | 2.170 | 0.000 | 0.00 | 13.6 |
| 1.8 | 4.74 | 4.90 | 4.81 | -0.02 | -0.06 | 0.03 | 0.00 | 0.00 | 0.00 | 0.00 | 0.00 | 0.00 | 2.194 | 0.000 | 0.00 | 14.0 |
| 1.9 | 4.78 | 4.94 | 4.85 | -0.02 | -0.06 | 0.04 | 0.00 | 0.00 | 0.00 | 0.00 | 0.00 | 0.00 | 2.204 | 0.000 | 0.00 | 14.1 |
| 2.0 | 4.82 | 4.99 | 4.89 | -0.02 | -0.06 | 0.04 | 0.00 | 0.00 | 0.00 | 0.00 | 0.00 | 0.00 | 2.214 | 0.000 | 0.00 | 14.3 |
| 2.1 | 4.87 | 5.05 | 4.94 | -0.02 | -0.06 | 0.04 | 0.00 | 0.00 | 0.00 | 0.00 | 0.00 | 0.00 | 2.226 | 0.000 | 0.00 | 14.4 |
| 2.2 | 4.93 | 5.11 | 5.00 | -0.02 | -0.06 | 0.04 | 0.00 | 0.00 | 0.00 | 0.00 | 0.00 | 0.00 | 2.239 | 0.000 | 0.00 | 14.6 |
| 2.3 | 4.99 | 5.19 | 5.06 | -0.02 | -0.06 | 0.04 | 0.00 | 0.00 | 0.00 | 0.00 | 0.00 | 0.00 | 2.253 | 0.000 | 0.00 | 14.8 |
| 2.4 | 5.05 | 5.27 | 5.13 | -0.02 | -0.06 | 0.05 | 0.00 | 0.00 | 0.00 | 0.00 | 0.00 | 0.00 | 2.270 | 0.000 | 0.00 | 15.1 |
| 2.5 | 5.13 | 5.36 | 5.21 | -0.02 | -0.07 | 0.05 | 0.00 | 0.00 | 0.00 | 0.00 | 0.00 | 0.00 | 2.288 | 0.000 | 0.00 | 15.3 |
| 2.6 | 5.22 | 5.47 | 5.31 | -0.02 | -0.07 | 0.06 | 0.00 | 0.00 | 0.00 | 0.00 | 0.00 | 0.00 | 2.310 | 0.000 | 0.00 | 15.7 |
| 2.7 | 5.34 | 5.61 | 5.43 | -0.02 | -0.08 | 0.07 | 0.00 | 0.00 | 0.00 | 0.00 | 0.00 | 0.00 | 2.337 | 0.000 | 0.00 | 16.1 |
| 2.8 | 5.56 | 5.82 | 5.63 | -0.02 | -0.13 | 0.09 | 0.04 | 0.01 | 0.03 | 0.00 | -0.02 | 0.01 | 2.381 | 0.006 | 0.17 | 16.7 |
| 2.9 | 5.44 | 5.97 | 5.62 | -0.01 | 0.01 | 0.06 | 0.33 | 0.16 | 0.21 | -0.01 | -0.16 | 0.06 | 2.383 | 0.049 | 1.44 | 16.7 |
| 3.0 | 5.77 | 6.34 | 6.00 | -0.02 | -0.03 | 0.06 | 0.11 | 0.09 | 0.20 | 0.00 | -0.05 | -0.03 | 2.457 | 0.027 | 0.82 | 17.8 |
| 3.1 | 5.94 | 6.81 | 6.17 | 0.01 | -0.07 | 0.23 | 0.32 | 0.41 | 0.46 | -0.05 | -0.06 | 0.01 | 2.513 | 0.079 | 2.47 | 18.6 |
| 3.2 | 6.08 | 6.89 | 6.51 | -0.18 | 0.14 | 0.17 | 0.18 | 0.66 | 0.36 | -0.03 | 0.04 | 0.05 | 2.549 | 0.079 | 2.56 | 19.1 |
| 3.3 | 6.30 | 6.79 | 6.59 | 0.28 | 0.16 | 0.10 | 0.56 | 1.85 | 0.88 | -0.28 | -0.17 | 0.65 | 2.570 | 0.213 | 7.12 | 19.8 |
| 3.4 | 6.15 | 6.57 | 6.17 | -0.05 | 0.00 | 0.13 | 0.55 | 1.45 | 0.75 | 0.29 | 0.17 | 0.27 | 2.515 | 0.182 | 6.27 | 18.9 |
| 3.5 | 6.44 | 5.69 | 5.83 | 0.20 | -0.10 | -0.43 | 1.21 | 2.52 | 1.47 | 0.18 | 0.29 | 0.34 | 2.471 | 0.351 | 12.44 | 19.0 |
| 3.6 | 6.20 | 5.68 | 5.83 | -0.07 | -0.05 | -0.53 | 1.02 | 1.23 | 0.84 | 0.29 | -0.07 | 0.12 | 2.439 | 0.211 | 7.71 | 17.8 |
| 3.7 | 6.66 | 6.20 | 6.40 | -0.27 | -0.08 | -0.31 | 1.23 | 1.07 | 1.28 | -0.26 | 0.07 | -0.04 | 2.544 | 0.234 | 8.79 | 19.3 |
| 3.8 | 6.24 | 5.88 | 5.95 | 0.07 | 0.08 | -0.03 | 1.79 | 1.86 | 1.26 | 0.06 | -0.09 | -0.14 | 2.477 | 0.331 | 12.75 | 18.8 |
| 3.9 | 6.67 | 6.86 | 6.58 | 0.06 | 0.10 | -0.26 | 1.19 | 1.26 | 0.89 | 0.19 | 0.07 | -0.13 | 2.598 | 0.214 | 8.47 | 20.0 |
| 4.0 | 6.60 | 6.52 | 6.66 | -0.01 | -0.20 | 0.31 | 2.72 | 2.62 | 2.13 | -0.34 | 0.47 | -0.25 | 2.612 | 0.477 | 19.34 | 21.4 |
| 4.1 | 5.82 | 5.80 | 5.76 | -0.18 | -0.56 | 0.09 | 2.37 | 2.42 | 1.87 | 0.21 | 0.19 | -0.06 | 2.449 | 0.454 | 18.85 | 19.1 |
| 4.2 | 6.51 | 6.25 | 5.92 | 0.20 | -0.50 | -0.10 | 2.47 | 3.47 | 2.38 | 0.11 | -0.10 | 0.53 | 2.554 | 0.543 | 23.10 | 21.0 |
| 4.3 | 5.85 | 5.66 | 6.03 | 0.00 | 0.09 | -0.32 | 2.29 | 2.79 | 1.77 | 0.07 | -0.14 | -0.34 | 2.462 | 0.464 | 20.23 | 19.3 |
| 4.4 | 5.55 | 5.07 | 5.95 | -0.01 | 0.18 | -0.18 | 2.54 | 2.83 | 2.21 | 0.42 | 0.34 | -0.36 | 2.408 | 0.525 | 23.41 | 19.1 |
| 4.5 | 5.29 | 5.53 | 5.89 | -0.26 | -0.05 | -0.02 | 2.52 | 3.26 | 2.20 | 0.15 | 0.29 | -0.27 | 2.423 | 0.549 | 25.05 | 19.5 |
| 4.6 | 5.43 | 4.64 | 5.63 | -0.17 | -0.15 | 0.11 | 2.26 | 2.30 | 2.17 | 0.19 | -0.08 | -0.10 | 2.337 | 0.480 | 22.40 | 17.8 |
| 4.7 | 5.74 | 4.77 | 6.39 | -0.20 | 0.10 | -0.22 | 2.22 | 2.27 | 1.60 | 0.02 | 0.35 | 0.06 | 2.411 | 0.421 | 20.07 | 18.4 |
| 4.8 | 5.30 | 4.74 | 6.26 | -0.19 | -0.15 | 0.17 | 2.44 | 2.18 | 2.52 | -0.32 | 0.48 | -0.41 | 2.385 | 0.499 | 24.29 | 18.5 |
| 4.9 | 5.39 | 4.93 | 5.71 | -0.45 | 0.15 | 0.13 | 2.97 | 2.68 | 2.59 | -0.30 | 0.14 | -0.43 | 2.382 | 0.576 | 28.60 | 19.1 |
| 5.0 | 5.61 | 5.71 | 6.31 | 0.16 | -0.14 | 0.24 | 2.16 | 2.45 | 2.33 | -0.36 | 0.59 | -0.42 | 2.469 | 0.468 | 23.72 | 19.6 |
| 5.1 | 5.54 | 5.05 | 6.38 | 0.22 | -0.36 | 0.01 | 1.82 | 2.22 | 2.39 | -0.25 | 0.49 | -0.02 | 2.419 | 0.443 | 22.89 | 18.6 |
| 5.2 | 5.55 | 5.71 | 6.59 | 0.19 | -0.53 | 0.10 | 1.70 | 1.78 | 2.37 | -0.28 | 0.42 | -0.25 | 2.471 | 0.394 | 20.78 | 19.1 |
| 5.3 | 6.12 | 6.03 | 7.29 | 0.12 | -0.63 | 0.17 | 1.95 | 2.06 | 2.68 | -0.21 | 0.67 | -0.25 | 2.582 | 0.432 | 23.20 | 20.7 |
| 5.4 | 7.43 | 6.40 | 7.30 | 0.08 | -1.05 | 0.24 | 1.96 | 1.86 | 3.25 | 0.14 | 0.22 | -0.22 | 2.690 | 0.438 | 23.97 | 22.1 |
| 5.5 | 6.30 | 6.72 | 7.05 | -0.03 | -0.96 | 0.14 | 3.45 | 2.57 | 3.32 | 0.23 | -0.17 | 0.10 | 2.652 | 0.587 | 32.72 | 22.5 |
| 5.6 | 6.18 | 6.49 | 7.45 | 0.23 | -0.51 | -0.08 | 2.87 | 3.05 | 3.17 | -0.10 | -0.07 | -0.08 | 2.652 | 0.572 | 32.45 | 22.3 |
| 5.7 | 7.37 | 7.25 | 8.03 | 0.18 | -0.76 | 0.05 | 2.66 | 3.31 | 4.21 | 0.26 | 0.15 | -0.27 | 2.813 | 0.604 | 34.88 | 24.5 |
| 5.8 | 7.80 | 7.03 | 8.30 | -0.14 | -1.27 | 0.04 | 4.20 | 3.88 | 5.06 | 0.30 | -0.25 | -0.42 | 2.879 | 0.761 | 44.75 | 26.2 |
| 5.9 | 7.46 | 7.15 | 7.47 | -0.28 | -0.88 | 0.39 | 4.38 | 3.30 | 5.55 | -0.04 | -0.47 | -0.14 | 2.822 | 0.781 | 46.71 | 25.8 |
| 6.0 | 8.68 | 8.33 | 8.66 | -0.26 | -1.14 | 0.55 | 6.48 | 4.33 | 6.85 | -0.10 | -0.63 | -0.09 | 3.078 | 0.957 | 58.18 | 29.8 |
| 6.1 | 7.62 | 8.18 | 8.13 | -0.08 | -1.04 | 0.08 | 6.39 | 5.01 | 7.21 | -0.46 | -1.47 | -0.41 | 3.007 | 1.032 | 63.78 | 29.6 |
| 6.2 | 7.93 | 9.11 | 7.29 | 0.06 | -0.16 | 0.41 | 7.22 | 5.00 | 8.38 | -0.06 | -1.24 | -0.66 | 3.061 | 1.121 | 70.46 | 31.3 |
| 6.3 | 5.44 | 9.37 | 5.30 | 0.36 | 0.42 | 0.92 | 8.34 | 7.13 | 10.34 | -0.38 | -1.04 | -0.61 | 2.967 | 1.450 | 92.58 | 34.2 |
| 6.4 | 5.99 | 9.07 | 3.52 | 1.13 | 0.53 | 1.61 | 8.88 | 9.40 | 10.52 | -0.34 | -0.38 | -0.08 | 2.968 | 1.617 | 104.87 | 36.3 |
| 6.5 | 4.70 | 5.56 | 2.49 | 0.03 | -0.52 | -0.31 | 10.85 | 17.02 | 10.84 | 2.75 | 0.45 | 2.14 | 2.987 | 2.160 | 142.33 | 41.1 |
| 6.6 | 1.36 | 0.62 | 0.43 | -1.29 | -0.59 | 0.45 | 8.93 | 10.92 | 9.13 | 1.06 | -0.08 | 0.52 | 2.291 | 2.108 | 141.04 | 40.0 |
| 6.7 | 1.66 | 1.70 | 1.05 | -0.88 | -0.91 | 0.17 | 7.85 | 9.33 | 8.08 | 0.48 | -0.40 | 0.51 | 2.238 | 1.882 | 127.77 | 36.3 |
| 6.8 | 1.01 | -0.18 | 0.24 | -0.86 | -0.26 | 0.58 | 7.57 | 9.49 | 7.01 | -0.21 | -0.88 | 0.23 | 2.048 | 1.959 | 135.01 | 37.6 |
| 6.9 | 0.60 | -0.39 | -0.15 | -0.62 | -0.69 | 0.30 | 6.83 | 7.50 | 6.39 | -0.37 | -0.80 | 0.64 | 1.860 | 1.855 | 129.76 | 36.4 |
| 7.0 | -0.01 | -0.87 | -0.34 | -0.71 | -0.32 | -0.05 | 6.98 | 7.13 | 6.06 | -0.65 | -1.14 | 0.71 | 1.779 | 1.890 | 134.08 | 37.2 |
| 7.1 | 0.34 | -0.39 | 0.38 | -0.02 | -0.21 | 0.49 | 5.65 | 6.29 | 5.08 | -0.44 | -0.84 | 0.49 | 1.700 | 1.668 | 120.01 | 32.4 |
| 7.2 | -0.17 | -0.68 | 1.17 | -0.32 | -0.17 | 0.20 | 6.55 | 6.24 | 6.52 | -0.48 | -1.72 | 0.50 | 1.809 | 1.779 | 129.83 | 34.6 |
| 7.3 | -0.24 | -0.42 | -0.19 | -0.13 | 0.15 | -0.06 | 5.59 | 5.67 | 6.57 | -0.79 | -1.40 | 0.68 | 1.683 | 1.765 | 130.60 | 34.4 |
| 7.4 | -0.55 | -1.14 | -0.81 | 0.25 | 0.49 | -0.03 | 4.76 | 5.56 | 5.70 | -0.67 | -1.35 | 0.87 | 1.512 | 1.766 | 132.45 | 35.2 |
| 7.5 | -0.40 | -1.19 | -1.22 | 0.19 | 0.88 | -0.03 | 4.51 | 4.96 | 5.17 | -0.17 | -1.13 | 0.63 | 1.420 | 1.718 | 130.63 | 34.8 |
| 7.6 | -0.16 | -1.04 | -1.62 | 0.17 | 1.09 | -0.70 | 4.59 | 4.21 | 4.73 | -0.03 | -0.38 | 0.61 | 1.354 | 1.665 | 128.27 | 34.6 |
| 7.7 | -0.20 | -0.98 | -0.84 | 0.04 | 0.83 | -0.47 | 3.80 | 3.77 | 4.02 | -0.34 | -0.45 | 0.29 | 1.274 | 1.516 | 118.28 | 31.6 |
| 7.8 | -0.34 | -1.32 | -1.58 | 0.30 | 0.71 | -0.29 | 3.96 | 3.33 | 4.28 | -0.10 | -0.41 | 0.25 | 1.210 | 1.595 | 126.11 | 34.8 |
| 7.9 | -0.41 | -0.74 | -1.39 | -0.05 | 0.75 | -0.41 | 4.01 | 3.12 | 3.12 | 0.09 | -0.16 | 0.31 | 1.155 | 1.478 | 118.32 | 32.5 |
| 8.0 | -0.38 | -0.43 | -1.19 | -0.13 | 0.42 | -0.17 | 4.01 | 3.12 | 2.64 | -0.16 | -0.07 | 0.13 | 1.153 | 1.412 | 114.50 | 31.1 |
| 8.1 | -0.68 | -0.68 | -0.86 | -0.07 | 0.62 | -0.23 | 3.53 | 2.78 | 2.65 | -0.41 | -0.34 | 0.24 | 1.081 | 1.382 | 113.42 | 30.5 |
| 8.2 | -0.68 | -0.36 | -0.73 | 0.08 | 0.52 | -0.33 | 3.23 | 2.85 | 2.60 | -0.28 | -0.25 | 0.09 | 1.087 | 1.331 | 110.61 | 28.8 |
| 8.3 | -0.98 | -0.61 | -0.68 | 0.14 | 0.57 | -0.35 | 2.60 | 2.32 | 1.83 | -0.30 | -0.12 | 0.22 | 0.899 | 1.251 | 105.26 | 29.9 |
| 8.4 | -0.64 | -0.11 | -0.29 | 0.17 | 0.70 | -0.43 | 2.07 | 2.25 | 2.07 | -0.31 | 0.07 | 0.16 | 0.951 | 1.120 | 95.32 | 25.5 |
| 8.5 | -0.51 | -0.68 | -0.55 | 0.33 | 0.45 | -0.31 | 2.02 | 2.27 | 1.89 | -0.01 | 0.15 | 0.04 | 0.882 | 1.167 | 100.53 | 28.6 |
| 8.6 | -0.24 | -0.25 | -0.23 | 0.21 | 0.24 | -0.39 | 1.62 | 1.96 | 1.65 | -0.16 | 0.08 | 0.05 | 0.872 | 0.999 | 87.07 | 22.8 |
| 8.7 | 0.11 | -0.25 | -0.10 | 0.21 | 0.34 | -0.38 | 1.63 | 1.66 | 1.46 | -0.11 | 0.07 | 0.00 | 0.867 | 0.912 | 80.42 | 20.6 |
| 8.8 | 0.30 | 0.11 | 0.20 | 0.11 | 0.25 | -0.34 | 1.63 | 1.44 | 1.22 | 0.07 | 0.00 | -0.12 | 0.907 | 0.787 | 70.20 | 16.1 |
| 8.9 | 0.29 | 0.54 | 0.46 | -0.02 | 0.34 | -0.27 | 1.25 | 1.22 | 1.10 | -0.07 | -0.01 | -0.12 | 0.920 | 0.646 | 58.29 | 11.5 |
| 9.0 | 0.49 | 0.76 | 0.48 | 0.02 | 0.29 | -0.17 | 1.25 | 1.82 | 1.24 | -0.07 | 0.11 | -0.08 | 1.030 | 0.698 | 63.66 | 11.4 |
| 9.1 | 0.83 | 0.45 | 0.65 | 0.05 | 0.24 | -0.18 | 1.25 | 1.49 | 1.12 | -0.21 | -0.08 | -0.10 | 1.020 | 0.630 | 58.09 | 9.1 |
| 9.2 | 1.02 | 0.57 | 0.89 | 0.19 | 0.27 | -0.14 | 1.09 | 1.32 | 0.84 | -0.13 | 0.03 | -0.04 | 1.046 | 0.518 | 48.26 | 6.7 |
| 9.3 | 1.19 | 0.88 | 1.06 | 0.18 | 0.21 | -0.16 | 1.23 | 1.18 | 0.85 | 0.02 | 0.00 | -0.04 | 1.130 | 0.482 | 45.43 | 5.6 |
| 9.4 | 1.19 | 0.90 | 1.32 | 0.05 | 0.21 | -0.15 | 1.17 | 1.19 | 0.94 | -0.13 | 0.00 | -0.12 | 1.166 | 0.471 | 44.87 | 5.3 |
| 9.5 | 1.41 | 0.98 | 1.48 | 0.09 | 0.19 | -0.10 | 1.00 | 1.01 | 0.88 | -0.09 | -0.06 | -0.08 | 1.204 | 0.401 | 38.60 | 4.4 |
| 9.6 | 1.65 | 1.31 | 1.73 | 0.19 | 0.22 | -0.13 | 1.07 | 0.91 | 0.99 | -0.15 | -0.06 | -0.03 | 1.307 | 0.379 | 36.86 | 4.6 |
| 9.7 | 1.98 | 1.59 | 1.81 | 0.22 | 0.29 | -0.16 | 1.01 | 0.93 | 0.98 | -0.08 | -0.02 | -0.08 | 1.384 | 0.352 | 34.63 | 4.9 |
| 9.8 | 1.99 | 1.69 | 2.04 | 0.12 | 0.28 | -0.17 | 1.47 | 1.01 | 1.10 | -0.05 | -0.01 | 0.01 | 1.442 | 0.414 | 41.08 | 6.0 |
| 9.9 | 1.93 | 1.91 | 2.08 | 0.24 | 0.32 | -0.11 | 1.19 | 0.92 | 1.16 | -0.04 | 0.06 | -0.10 | 1.453 | 0.375 | 37.66 | 5.7 |
| 10.0 | 2.03 | 2.16 | 2.13 | 0.25 | 0.09 | -0.09 | 1.33 | 1.28 | 1.32 | -0.01 | 0.08 | -0.15 | 1.515 | 0.433 | 43.93 | 7.0 |
| 10.1 | 2.46 | 2.19 | 2.21 | 0.20 | 0.23 | -0.07 | 1.35 | 1.23 | 1.38 | -0.02 | -0.14 | -0.14 | 1.570 | 0.421 | 43.07 | 7.5 |
| 10.2 | 2.29 | 2.36 | 2.15 | 0.25 | 0.27 | -0.02 | 1.50 | 1.39 | 1.39 | -0.06 | -0.07 | -0.11 | 1.573 | 0.454 | 46.92 | 7.9 |
| 10.3 | 2.61 | 2.43 | 2.45 | 0.26 | 0.31 | 0.09 | 1.58 | 1.45 | 1.19 | 0.05 | -0.08 | -0.02 | 1.638 | 0.430 | 44.86 | 8.3 |
| 10.4 | 2.72 | 2.48 | 2.70 | 0.09 | 0.31 | 0.03 | 1.56 | 1.52 | 1.32 | 0.16 | 0.06 | 0.09 | 1.680 | 0.437 | 46.06 | 8.9 |
| 10.5 | 2.71 | 2.60 | 2.81 | 0.11 | 0.36 | 0.05 | 1.85 | 1.72 | 1.58 | 0.05 | 0.04 | 0.13 | 1.719 | 0.499 | 53.15 | 10.1 |
| 10.6 | 3.06 | 2.69 | 3.23 | 0.09 | 0.37 | -0.16 | 1.81 | 1.75 | 1.66 | 0.05 | 0.10 | 0.14 | 1.797 | 0.485 | 52.06 | 10.8 |
| 10.7 | 3.19 | 2.83 | 3.10 | 0.19 | 0.18 | -0.13 | 2.17 | 1.95 | 2.00 | 0.18 | 0.18 | 0.05 | 1.830 | 0.557 | 60.44 | 12.0 |
| 10.8 | 3.02 | 2.72 | 3.25 | -0.03 | 0.21 | -0.18 | 2.58 | 2.10 | 2.30 | 0.04 | -0.12 | -0.03 | 1.843 | 0.631 | 69.03 | 13.1 |
| 10.9 | 3.23 | 2.87 | 3.29 | 0.13 | 0.50 | -0.18 | 2.59 | 2.09 | 2.31 | -0.01 | -0.03 | 0.02 | 1.875 | 0.622 | 68.72 | 13.4 |
| 11.0 | 3.06 | 2.98 | 3.69 | 0.10 | 0.55 | -0.22 | 2.84 | 2.25 | 2.66 | 0.12 | 0.07 | 0.06 | 1.922 | 0.673 | 75.00 | 14.6 |
| 11.1 | 3.06 | 3.23 | 3.43 | -0.03 | 0.67 | -0.27 | 2.99 | 2.52 | 3.18 | 0.07 | 0.20 | -0.09 | 1.948 | 0.744 | 83.72 | 15.8 |
| 11.2 | 3.40 | 3.16 | 3.34 | 0.24 | 0.46 | -0.34 | 3.25 | 2.59 | 3.32 | 0.04 | 0.54 | -0.24 | 1.975 | 0.773 | 87.81 | 16.3 |
| 11.3 | 3.39 | 3.41 | 3.55 | 0.22 | 0.30 | -0.33 | 4.05 | 3.43 | 4.03 | 0.22 | 0.57 | -0.36 | 2.075 | 0.924 | 105.86 | 19.4 |
| 11.4 | 2.76 | 2.96 | 2.88 | 0.09 | 0.10 | -0.16 | 4.97 | 3.71 | 4.59 | 0.36 | 0.33 | -0.58 | 2.017 | 1.097 | 126.74 | 21.6 |
| 11.5 | 2.14 | 2.75 | 2.43 | -0.18 | 0.21 | 0.12 | 4.57 | 4.04 | 4.28 | 0.15 | 0.42 | -0.48 | 1.921 | 1.118 | 130.37 | 21.5 |
| 11.6 | 1.53 | 2.38 | 2.10 | -0.18 | -0.05 | 0.12 | 4.09 | 4.41 | 4.67 | -0.13 | 0.23 | -0.09 | 1.848 | 1.188 | 139.62 | 22.4 |
| 11.7 | 2.04 | 2.22 | 1.71 | 0.01 | 0.11 | 0.15 | 4.26 | 4.00 | 4.29 | 0.22 | 0.56 | -0.15 | 1.819 | 1.149 | 136.29 | 21.4 |
| 11.8 | 1.66 | 2.32 | 1.40 | -0.19 | -0.04 | 0.02 | 4.31 | 4.57 | 4.28 | 0.15 | 0.58 | 0.03 | 1.807 | 1.214 | 145.16 | 22.7 |
| 11.9 | 1.12 | 0.69 | 1.01 | -0.17 | -0.27 | 0.07 | 3.92 | 3.89 | 3.80 | -0.05 | 0.47 | -0.05 | 1.568 | 1.233 | 148.74 | 22.7 |
| 12.0 | 0.94 | 1.18 | 1.14 | -0.09 | -0.47 | -0.07 | 4.19 | 3.68 | 3.95 | -0.05 | 0.26 | -0.06 | 1.608 | 1.224 | 148.92 | 22.6 |
| 12.1 | 0.85 | 1.10 | 1.07 | 0.00 | -0.29 | 0.09 | 3.80 | 3.82 | 3.58 | 0.05 | 0.02 | -0.22 | 1.562 | 1.196 | 146.68 | 21.9 |
| 12.2 | 0.87 | 1.38 | 1.11 | -0.09 | -0.19 | 0.07 | 3.80 | 3.67 | 3.88 | -0.14 | -0.03 | -0.21 | 1.592 | 1.189 | 146.97 | 21.7 |
| 12.3 | 0.94 | 1.45 | 1.13 | -0.06 | -0.07 | 0.22 | 3.91 | 3.70 | 3.85 | 0.06 | 0.27 | -0.15 | 1.607 | 1.188 | 148.08 | 21.7 |
| 12.4 | 0.72 | 1.38 | 0.81 | 0.16 | -0.20 | 0.13 | 3.92 | 3.79 | 4.04 | 0.03 | -0.16 | 0.05 | 1.582 | 1.238 | 155.59 | 23.0 |
| 12.5 | 0.49 | 1.03 | 0.65 | -0.01 | -0.04 | 0.11 | 3.80 | 3.87 | 3.82 | 0.11 | -0.10 | 0.15 | 1.520 | 1.261 | 159.71 | 23.5 |
| 12.6 | 0.30 | 0.85 | 0.45 | -0.05 | -0.12 | 0.19 | 3.45 | 4.19 | 3.84 | -0.03 | -0.01 | -0.31 | 1.482 | 1.290 | 164.77 | 24.3 |
| 12.7 | 0.17 | 0.69 | 0.23 | 0.10 | 0.12 | 0.30 | 3.53 | 4.11 | 3.72 | 0.05 | -0.10 | 0.32 | 1.444 | 1.312 | 168.92 | 25.2 |
| 13.0 | 0.62 | 0.37 | 0.18 | 0.11 | 0.20 | 0.03 | 3.39 | 3.46 | 3.24 | -0.03 | 0.17 | 0.14 | 1.374 | 1.224 | 161.31 | 23.1 |
| 13.5 | -0.19 | -0.36 | 0.01 | 0.10 | -0.46 | 0.00 | 2.92 | 3.33 | 2.84 | -0.05 | 0.05 | -0.13 | 1.195 | 1.268 | 173.44 | 25.7 |
| 14.0 | -0.33 | -0.68 | -0.28 | 0.01 | -0.03 | -0.21 | 2.55 | 2.65 | 2.56 | -0.02 | -0.09 | 0.27 | 1.047 | 1.234 | 175.14 | 26.6 |
| 14.5 | -0.24 | -0.43 | -0.38 | 0.04 | -0.10 | -0.02 | 2.46 | 2.32 | 2.18 | -0.02 | 0.05 | -0.10 | 0.999 | 1.161 | 170.63 | 25.3 |
| 15.0 | -0.35 | -0.13 | -0.02 | 0.06 | 0.09 | -0.03 | 2.24 | 2.10 | 2.01 | -0.11 | 0.13 | -0.02 | 0.989 | 1.071 | 162.82 | 22.4 |
| 15.5 | -0.45 | -0.41 | -0.32 | 0.03 | 0.09 | 0.04 | 1.91 | 1.73 | 1.82 | 0.05 | 0.02 | -0.08 | 0.857 | 1.062 | 166.77 | 25.1 |
| 16.0 | -0.44 | -0.26 | -0.36 | 0.08 | -0.02 | 0.04 | 1.73 | 1.66 | 1.74 | 0.06 | 0.06 | -0.01 | 0.834 | 1.025 | 166.24 | 24.4 |
| 16.5 | -0.46 | -0.30 | -0.35 | -0.03 | -0.10 | 0.03 | 1.53 | 1.51 | 1.61 | 0.05 | 0.03 | -0.05 | 0.782 | 0.991 | 165.77 | 24.8 |
| 17.0 | -0.38 | -0.39 | -0.29 | 0.03 | -0.05 | 0.03 | 1.25 | 1.47 | 1.40 | 0.01 | 0.05 | -0.04 | 0.728 | 0.941 | 162.16 | 24.8 |
| 17.5 | -0.28 | -0.31 | -0.23 | -0.04 | 0.00 | 0.01 | 1.27 | 1.31 | 1.41 | 0.04 | -0.04 | -0.09 | 0.737 | 0.902 | 160.02 | 23.1 |
| 18.0 | -0.19 | -0.31 | -0.28 | -0.03 | 0.02 | 0.02 | 1.14 | 1.10 | 1.15 | 0.03 | -0.02 | -0.06 | 0.672 | 0.843 | 153.84 | 23.4 |
| 18.5 | -0.20 | -0.18 | -0.29 | -0.01 | 0.01 | 0.05 | 1.05 | 0.95 | 1.04 | -0.02 | 0.04 | -0.03 | 0.639 | 0.794 | 148.85 | 22.9 |
| 19.0 | -0.12 | -0.08 | -0.18 | -0.02 | -0.03 | 0.05 | 0.92 | 0.92 | 0.98 | -0.02 | -0.04 | 0.03 | 0.641 | 0.734 | 141.34 | 20.7 |
| 19.5 | -0.15 | -0.08 | -0.10 | 0.02 | -0.03 | 0.01 | 0.81 | 0.86 | 0.81 | -0.02 | 0.01 | 0.03 | 0.601 | 0.687 | 135.74 | 20.8 |
| 20.0 | -0.06 | -0.08 | -0.04 | 0.02 | 0.02 | 0.01 | 0.69 | 0.76 | 0.73 | 0.04 | -0.02 | 0.01 | 0.579 | 0.627 | 127.12 | 19.8 |
| 20.5 | 0.06 | 0.10 | 0.04 | -0.01 | 0.02 | -0.02 | 0.67 | 0.67 | 0.65 | 0.02 | 0.01 | 0.03 | 0.606 | 0.549 | 113.98 | 15.9 |
| 21.0 | 0.14 | 0.11 | 0.13 | 0.01 | 0.03 | -0.03 | 0.74 | 0.71 | 0.75 | 0.01 | 0.04 | 0.00 | 0.659 | 0.556 | 118.29 | 13.9 |
| 21.5 | 0.20 | 0.12 | 0.10 | 0.02 | -0.02 | -0.03 | 0.85 | 0.89 | 0.85 | 0.00 | 0.04 | -0.05 | 0.711 | 0.606 | 132.12 | 13.8 |
| 22.0 | 0.11 | 0.11 | 0.10 | -0.03 | 0.00 | -0.02 | 0.95 | 0.86 | 0.93 | -0.02 | 0.04 | -0.01 | 0.716 | 0.635 | 141.65 | 14.5 |
| 22.5 | -0.04 | -0.11 | -0.09 | -0.05 | -0.05 | 0.04 | 0.98 | 0.89 | 0.84 | 0.07 | 0.02 | -0.04 | 0.644 | 0.703 | 160.28 | 19.4 |
| 23.0 | -0.26 | -0.23 | -0.26 | 0.00 | 0.02 | -0.03 | 0.60 | 0.57 | 0.54 | 0.03 | -0.01 | 0.02 | 0.432 | 0.660 | 153.75 | 30.5 |
| 23.5 | -0.12 | -0.11 | -0.11 | 0.00 | 0.00 | 0.01 | 0.33 | 0.30 | 0.30 | 0.00 | 0.00 | -0.01 | 0.330 | 0.471 | 112.09 | 33.7 |
| 24.0 | 0.03 | 0.02 | 0.04 | -0.01 | -0.01 | 0.00 | 0.29 | 0.30 | 0.30 | 0.00 | 0.01 | 0.00 | 0.404 | 0.365 | 88.90 | 23.2 |
| 24.5 | 0.09 | 0.09 | 0.10 | 0.00 | -0.01 | 0.01 | 0.27 | 0.27 | 0.27 | -0.01 | 0.01 | -0.02 | 0.434 | 0.309 | 76.82 | 19.3 |
| 25.0 | 0.15 | 0.18 | 0.16 | -0.01 | 0.00 | 0.00 | 0.25 | 0.22 | 0.24 | 0.01 | 0.01 | -0.01 | 0.476 | 0.248 | 62.94 | 15.0 |

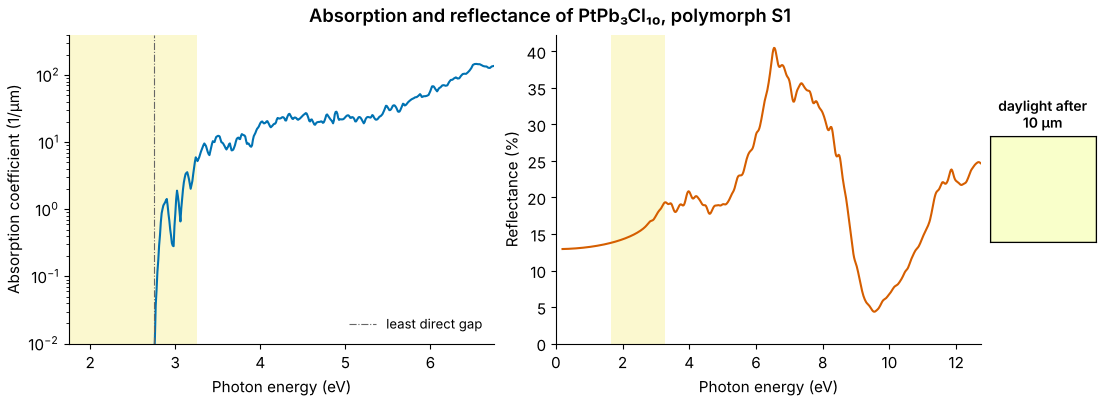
The absorption coefficient of the mean permittivity (left), and the reflectance face on as a mean over polarisations, smoothed by 0.05 eV (middle), moved up by 0.86 eV to HSE06's gap. Yellow marks the visible range. The square is the colour of daylight after 10 µm of the crystal, with no loss to reflection.

Daylight that has passed 10 µm of the crystal has the CIELAB coordinates L* 100, a* -13, b* 27, which is yellow-green. With no shift it has L* 22, a* 51, b* 37, which is dark red. Daylight and the eye are the CIE's standards, D65 and the observer of 1931.

These are the most prominent peaks of the mean ε₂ between bands below 13 eV, after smoothing by 0.1 eV. The shares are those of the transitions within 0.25 eV of each, by the shells on which they start and end.

| Energy (eV) | ε₂ | Largest shares |
| --- | --- | --- |
| 6.50 | 10.47 | Cl p → Pb p 37%, Cl p → Cl p 18% and Cl p → Pt d 16% |

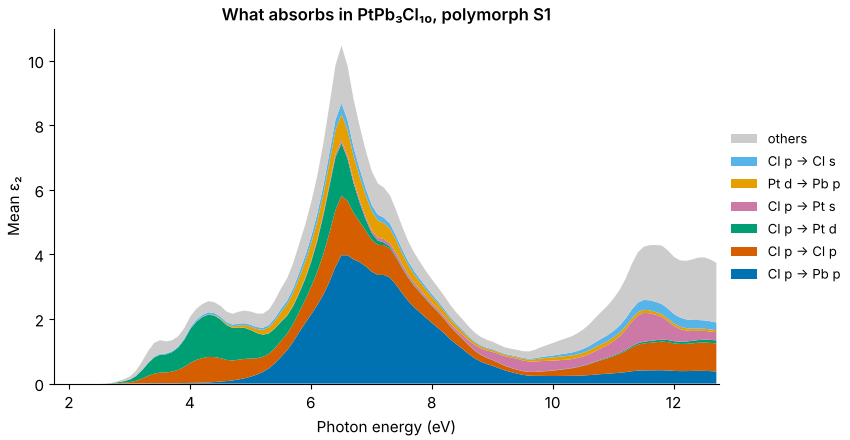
The mean ε₂, moved up by 0.86 eV to HSE06's gap, smoothed by 0.1 eV and split by the shells on which its transitions start and end. The shares are those at the coarser mesh's points, by the states' weights in the atoms' spheres.

#### Energy loss and films

A fast electron loses energy in proportion to −Im(1/ε), which peaks at a plasmon, where ε₁ passes through zero. A peak at which ε₁ stays far from zero comes from transitions between bands, and the main plasmon can lie above the range shown. Local fields, which are left out, move such peaks, and transitions above 30 eV count here only by their static part. The curve is highest near the end of its range, and isn't reliable there, since local fields can damp such a rise strongly and the calculated bands are running out.

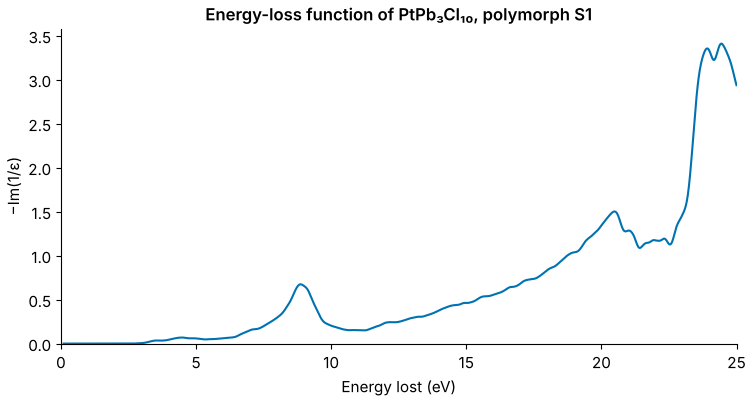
The loss function of the mean permittivity, as fast electrons would see it at small angles, moved up by 0.86 eV to HSE06's gap, smoothed by 0.1 eV.

| Peak (eV) | −Im(1/ε) | ε₁ there | ε₂ there |
| --- | --- | --- | --- |
| 8.86 | 0.67 | 0.18 | 1.37 |
| 20.48 | 1.50 | 0.07 | 0.67 |
| 24.44 | 3.41 | 0.08 | 0.26 |

A free-standing film of thickness d passes the share |(1 − r²) e^(iδ) / (1 − r² e^(2iδ))|² of the light, with r = (√ε − 1)/(√ε + 1) and δ = 2π √ε d/λ. The table gives it in %, for the mean permittivity.

| Wavelength (nm) | 50 nm | 200 nm | 1000 nm |
| --- | --- | --- | --- |
| 193 | 0.3 | 0.0 | 0.0 |
| 248 | 23.1 | 0.6 | 0.0 |
| 355 | 35.5 | 5.9 | 0.0 |
| 405 | 50.3 | 44.7 | 36.0 |
| 486 | 53.7 | 91.2 | 53.9 |
| 589 | 59.5 | 55.9 | 56.8 |
| 656 | 63.3 | 62.7 | 68.3 |
| 1064 | 80.0 | 81.5 | 98.8 |
| 1550 | 89.1 | 59.6 | 74.9 |
| 2500 | 95.4 | 65.4 | 69.2 |

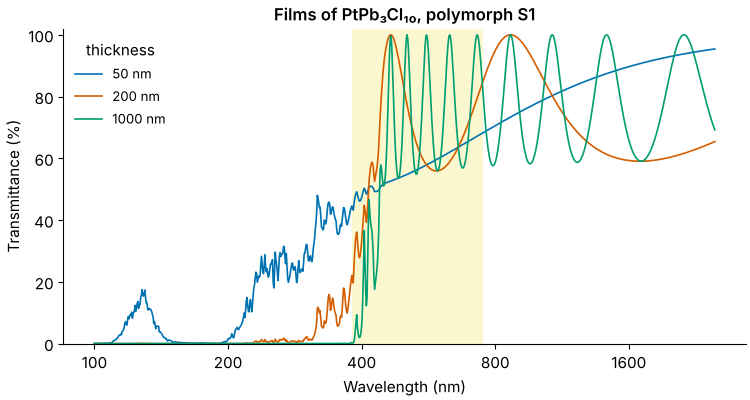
The transmittance of free-standing films of fine grains, with their interference fringes, moved up by 0.86 eV to HSE06's gap. Yellow marks the visible range.

#### Refractive index

Under the gap the principal indices are the roots of the tensor's eigenvalues, and the birefringence is the greatest less the least. The lattice's part, which lowers the index in the infrared, is left out.

| Wavelength (nm) | Least | Middle | Greatest | Mean | Birefringence |
| --- | --- | --- | --- | --- | --- |
| 486 | 2.267 | 2.297 | 2.332 | 2.299 | 0.066 |
| 589 | 2.200 | 2.227 | 2.252 | 2.227 | 0.053 |
| 656 | 2.177 | 2.204 | 2.227 | 2.203 | 0.049 |
| 1064 | 2.127 | 2.153 | 2.171 | 2.151 | 0.044 |
| 1550 | 2.113 | 2.138 | 2.156 | 2.136 | 0.043 |
| 2500 | 2.105 | 2.131 | 2.147 | 2.128 | 0.042 |
| 5000 | 2.102 | 2.127 | 2.144 | 2.124 | 0.042 |

The Abbe number is (n₅₈₉ − 1)/(n₄₈₆ − n₆₅₆) = 1.2266/0.09593 = 13. Infrared phonons and excitons, which are missing, would both lower it.

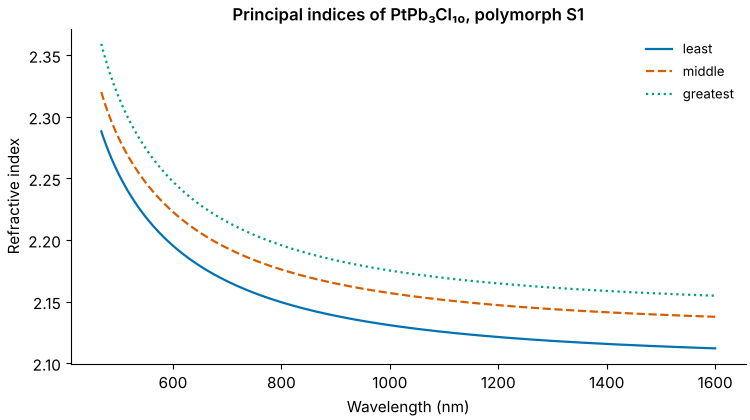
The three principal refractive indices where the crystal doesn't absorb by direct transitions, moved up by 0.86 eV to HSE06's gap. The lattice's part is left out.

Up to 2.06 eV the mean permittivity fits Sellmeier's form n² = 2.7542 + 1.7538 λ²/(λ² − 0.07070), with λ in µm, and misses by 2.0e-04 as a root mean square. From it come the group index, n − λ dn/dλ, and the dispersion of the group velocity, λ³/(2πc²) d²n/dλ². The lattice's part, which turns the dispersion negative in the infrared, is left out.

| Wavelength (nm) | Index | Group index | Dispersion (fs²/mm) |
| --- | --- | --- | --- |
| 656 | 2.203 | 2.390 | 805 |
| 1064 | 2.151 | 2.208 | 354 |
| 1550 | 2.136 | 2.161 | 219 |
| 2500 | 2.128 | 2.137 | 128 |

#### Excitons

The gap is indirect, so this is the exciton between the two band edges, and not the one that light makes directly. The band structure's run gave the edges' curvatures along x, y and z, as inverse masses in units of the free electron's: 0.535, 0.010, 1.029 for holes and 0.399, 0.535, 0.336 for electrons. Their means are 0.525 and 0.423, so the reduced mass is μ = 1/(0.525 + 0.423) = 1.055. With the electronic permittivity ε = 4.51, the hydrogen model binds an exciton by 13.606 eV × μ/ε² = 706 meV, at a radius of 0.529 Å × ε/μ = 2.3 Å. That radius is under 8 Å, the least at which the model is trusted here, so the number only says that the exciton is tightly bound.

#### As a solar absorber

A film of thickness d with a mirror behind it absorbs the share 1 − exp(−2αd) of each energy in the standard spectrum AM1.5G (ASTM G173, 1000 W/m²), which gives its short-circuit current J. Its dark current is taken as the emission of a perfect absorber with its gap of 2.7180 eV, without spin–orbit coupling, at 300 K: J₀ = 2πq (kT)³ (x² + 2x + 2) exp(−x)/(h³c²) = 6.74e-40 mA/cm², with q the electron's charge and x the gap over kT. So a weak edge lowers the current, and isn't allowed to raise the open-circuit voltage, V = kT ln(J/J₀ + 1)/q. The efficiency is the greatest power on the diode's curve, J × V × the fill factor, over the sunlight's. All the sunlight above the gap would give 3.8 mA/cm² and 8.5%, which is Shockley and Queisser's limit. Defects, reflection and transport are left out.

| Thickness (nm) | J (mA/cm²) | Share of the light above the gap (%) | V (V) | Fill factor | Efficiency (%) |
| --- | --- | --- | --- | --- | --- |
| 50 | 0.83 | 22 | 2.327 | 0.939 | 1.8 |
| 100 | 1.26 | 33 | 2.338 | 0.940 | 2.8 |
| 200 | 1.73 | 45 | 2.346 | 0.940 | 3.8 |
| 500 | 2.33 | 61 | 2.354 | 0.940 | 5.1 |
| 1000 | 2.73 | 72 | 2.358 | 0.940 | 6.1 |
| 2000 | 3.02 | 79 | 2.360 | 0.940 | 6.7 |
| 5000 | 3.24 | 85 | 2.362 | 0.940 | 7.2 |

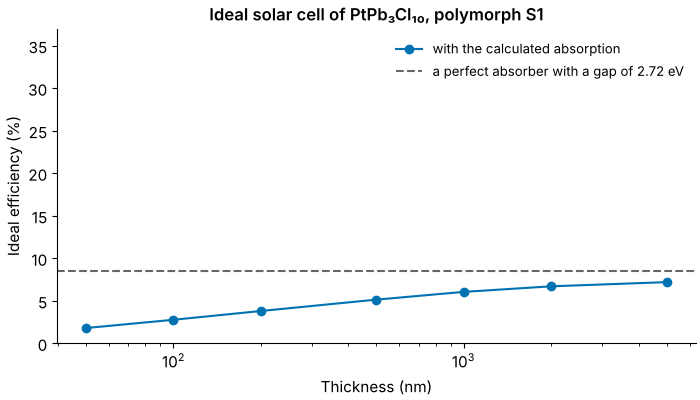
An ideal solar cell's efficiency against the film's thickness, with two passes of the light and a perfect absorber's dark current.

#### Error bars

Each value was found again from the coarser mesh's spectrum, and with the gap raised by its own error bar. Its error bar is the root of the sum of the two changes' squares. That covers the sampling of the Brillouin zone alone. The last column has each value with r²SCAN+rVV10's own gap, and so shows how much it hangs on the functional. Neither covers excitons, local fields or the lattice's motion.

|  | Finer mesh | Coarser mesh | Gap raised by its error bar | ± | With no shift |
| --- | --- | --- | --- | --- | --- |
| Mean electronic permittivity after the shift | 4.508 | 4.510 | 4.503 | 0.005 | 4.999 |
| Least principal permittivity | 4.413 | 4.416 | 4.408 | 0.005 | 4.886 |
| Greatest principal permittivity | 4.590 | 4.592 | 4.586 | 0.005 | 5.102 |
| Mean index at 589 nm | 2.2266 | 2.2271 | 2.2248 | 0.0018 | – |
| Birefringence at 589 nm without local fields | 0.0526 | 0.0527 | 0.0525 | 0.0002 | – |
| Abbe number | 12.8 | 12.8 | 12.9 | 0.1 | – |
| Energy at which absorption first reaches 1 per µm (eV) | 2.849 | 2.882 | 2.859 | 0.034 | 2.037 |
| Absorption 0.5 eV above the least direct gap (1/µm) | 5.60 | 4.27 | 5.54 | 1.33 | 4.01 |
| Absorption 1 eV above the least direct gap (1/µm) | 11.32 | 10.56 | 11.19 | 0.77 | 8.48 |
| Ideal solar efficiency of a 500 nm film (%) | 5.15 | 5.06 | 5.07 | 0.11 | 17.67 |
| Ideal solar efficiency of a 2 µm film (%) | 6.71 | 6.61 | 6.62 | 0.14 | 21.74 |
| Solar limit of a perfect absorber with the same gap (%) | 8.50 | 8.50 | 8.33 | 0.17 | 25.87 |
| Reflectance at 589 nm (%) | 14.45 | 14.46 | 14.42 | 0.03 | 17.84 |

The error bar of HSE06's gaps is the 0.0096 eV between its two meshes, and covers the mesh alone.

#### Limits

The shift rests on HSE06. Another hybrid can give another gap, which the error bars don't cover.

The exciton's radius is too small for the hydrogen model, so its binding is only a rough size.

Local fields differ between the axes, so they can change the birefringence by far more than its error bar here. A self-consistent response to a field includes them, and this spectrum doesn't.

```

mean electronic permittivity after the shift: 4.51 + 0.07 = 4.58, not 4.51 (2% more)
mean index at 589 nm: 2.242, not 2.227 (0.7% more)
local fields are still left out, and the other values, tables and pictures keep the first bands
wall time: 671 s on 16 CPU cores (Intel(R) Xeon(R) Processor @ 2.80GHz)
```

Further known sources of error: the limited number of empty bands.

## Carrier masses of PtPb3Cl10 (S1)

The bands are VASP's, in r²SCAN, with a Hubbard U where the polymorph has one.

The values are those of state S1, which stands for the polymorph.

### The bands

The cell, in Å, is the one relaxed in r²SCAN+rVV10, with 28 atoms. Tensors below are in its Cartesian frame, directions in square brackets are the nearest short multiples of its vectors, within 8°, and k-points are fractions of its reciprocal vectors.

```
    6.6021    -0.0022    -0.0097
    0.6723     9.8737    -0.0238
    2.1293    -0.0290    11.5159
```

The density was found in r²SCAN without spin–orbit coupling, in VASP, with plane waves to 500 eV on a 4×3×3 mesh. rVV10, which serves the forces, is left out.

VASP printed these iterations, with the energy, its change and the residuals:

```
       N       E                     dE             d eps       ncg     rms          rms(c)
DAV:   1    -0.591073157464E+03   -0.59107E+03   -0.46920E+00  6498   0.129E+01    0.669E+00
DAV:   2    -0.590931819182E+03    0.14134E+00   -0.57051E-01  9036   0.551E+00    0.252E+00
DAV:   3    -0.590952390497E+03   -0.20571E-01   -0.19150E-01  8163   0.157E+00    0.155E+00
DAV:   4    -0.590953585016E+03   -0.11945E-02   -0.19618E-02  8847   0.619E-01    0.865E-01
DAV:   5    -0.590954633360E+03   -0.10483E-02   -0.69741E-03  7920   0.514E-01    0.326E-01
DAV:   6    -0.590954166654E+03    0.46671E-03   -0.13365E-03  8037   0.257E-01    0.169E-01
DAV:   7    -0.590954214827E+03   -0.48173E-04   -0.34677E-04  6093   0.632E-02    0.146E-01
DAV:   8    -0.590954231749E+03   -0.16922E-04   -0.42109E-05  3591   0.403E-02    0.812E-02
DAV:   9    -0.590954236262E+03   -0.45132E-05   -0.23353E-05  3591   0.411E-02
   1 F= -.59095424E+03 E0= -.59095424E+03  d E =-.168366-131
```

Transport needs the bands' slopes within a few kT of each edge, which a uniform mesh smooths over where a valley is narrow. So the levels were found on a 6×4×4 mesh, and its spacing was then halved, up to three times, wherever a band bends sharply near an edge. That gave 115 distinct k-points, 52 of them on the uniform mesh. 21 valence and 4 conduction bands come within 1.2 eV of the edges, and BoltzTraP2 fitted each by a Fourier series that reaches 85 Å in real space. The density, the levels and the fit took 837 s on 60 CPUs (Intel Xeon).

These are the levels in eV that VASP returned at those k-points, beginning with the nearest to either edge. V1 is the highest valence level and C1 the lowest conduction level.

| k | V3 | V2 | V1 | C1 | C2 | C3 |
| --- | --- | --- | --- | --- | --- | --- |
| (0.5, 0, 0) | 0.6132 | 0.7893 | 0.8962 | 2.8449 | 3.1302 | 3.2821 |
| (0, 0.5, 0) | 0.5410 | 0.8006 | 0.9757 | 2.9478 | 3.1230 | 3.3646 |
| (0, 0.375, 0) | 0.5544 | 0.7838 | 0.9753 | 2.9377 | 3.1164 | 3.3647 |
| (0, 0.25, 0) | 0.5969 | 0.7361 | 0.9727 | 2.9101 | 3.1051 | 3.3643 |
| (0, 0.25, 0.125) | 0.5814 | 0.7376 | 0.9698 | 2.9156 | 3.1138 | 3.3613 |
| (0, 0.125, 0) | 0.6179 | 0.6657 | 0.9683 | 2.8797 | 3.0983 | 3.3634 |
| (0, 0.125, 0.125) | 0.5918 | 0.6802 | 0.9666 | 2.8846 | 3.1067 | 3.3595 |
| (0, 0, 0) | 0.6004 | 0.6257 | 0.9663 | 2.8666 | 3.0963 | 3.3628 |
| (0, 0.375, 0.125) | 0.5644 | 0.7812 | 0.9658 | 2.9426 | 3.1246 | 3.3622 |
| (0.083, −0.25, 0) | 0.6071 | 0.7511 | 0.9647 | 2.9265 | 3.1254 | 3.3584 |
| (0.083, −0.375, 0) | 0.5774 | 0.7896 | 0.9645 | 2.9488 | 3.1325 | 3.3615 |
| (0.083, −0.125, 0) | 0.6239 | 0.6878 | 0.9627 | 2.8951 | 3.1144 | 3.3564 |
| (0.083, 0.25, 0) | 0.6116 | 0.7271 | 0.9622 | 2.8990 | 3.1019 | 3.3645 |
| (0.083, 0.5, 0) | 0.5551 | 0.7970 | 0.9622 | 2.9524 | 3.1263 | 3.3639 |
| (0.083, 0.375, 0) | 0.5836 | 0.7736 | 0.9615 | 2.9333 | 3.1111 | 3.3651 |
| (0.333, 0, −0.25) | 0.6613 | 0.7382 | 0.8293 | 2.8603 | 3.1124 | 3.3171 |
| (0.083, 0.25, 0.125) | 0.5830 | 0.7258 | 0.9602 | 2.8987 | 3.0958 | 3.3645 |
| (0, 0.5, 0.125) | 0.5562 | 0.7983 | 0.9580 | 2.9517 | 3.1297 | 3.3623 |
| (0.083, 0.375, 0.125) | 0.5503 | 0.7684 | 0.9574 | 2.9308 | 3.1066 | 3.3654 |
| (0.5, 0, 0.25) | 0.6148 | 0.7633 | 0.8527 | 2.8647 | 3.1399 | 3.2629 |
| (0.083, −0.25, −0.125) | 0.5747 | 0.7547 | 0.9561 | 2.9363 | 3.1446 | 3.3483 |
| (0.083, 0.5, 0.125) | 0.5488 | 0.7902 | 0.9522 | 2.9474 | 3.1216 | 3.3648 |
| (0.333, 0, 0.5) | 0.6757 | 0.7006 | 0.7814 | 2.8700 | 3.1123 | 3.3168 |
| (0, 0.375, −0.125) | 0.5878 | 0.7839 | 0.9507 | 2.9401 | 3.1224 | 3.3620 |
| (0.167, 0, 0.25) | 0.6422 | 0.6659 | 0.8939 | 2.8740 | 3.1000 | 3.3496 |
| (0.083, −0.375, −0.125) | 0.5591 | 0.7905 | 0.9471 | 2.9589 | 3.1503 | 3.3529 |
| (0, 0.25, −0.125) | 0.6236 | 0.7397 | 0.9469 | 2.9113 | 3.1119 | 3.3608 |
| (0.083, −0.375, 0.125) | 0.6005 | 0.7845 | 0.9469 | 2.9426 | 3.1263 | 3.3627 |
| (0.5, 0.5, 0) | 0.7016 | 0.7568 | 0.9453 | 2.9238 | 3.0595 | 3.3031 |
| (0.167, 0.25, 0) | 0.6260 | 0.7303 | 0.9444 | 2.8933 | 3.1165 | 3.3459 |
| (0.167, 0, 0) | 0.6547 | 0.6769 | 0.9437 | 2.8840 | 3.1287 | 3.3313 |
| (0, 0, 0.25) | 0.5951 | 0.7032 | 0.9335 | 2.8776 | 3.1269 | 3.3432 |
| (0.167, 0, 0.5) | 0.6148 | 0.7619 | 0.8185 | 2.8788 | 3.1127 | 3.3351 |
| (0.333, 0, 0) | 0.6903 | 0.7450 | 0.8874 | 2.8791 | 3.1398 | 3.2732 |
| (0.083, −0.25, 0.125) | 0.6337 | 0.7492 | 0.9414 | 2.9201 | 3.1181 | 3.3596 |
| (0.083, −0.125, 0.125) | 0.6417 | 0.6874 | 0.9405 | 2.8900 | 3.1065 | 3.3572 |
| (0, 0.25, 0.25) | 0.6258 | 0.7429 | 0.9379 | 2.9245 | 3.1359 | 3.3492 |
| (0.167, −0.125, 0) | 0.6637 | 0.7172 | 0.9373 | 2.9115 | 3.1415 | 3.3325 |
| (0.083, 0.5, −0.125) | 0.5690 | 0.7990 | 0.9370 | 2.9612 | 3.1435 | 3.3560 |
| (0.333, 0.25, −0.25) | 0.6429 | 0.6809 | 0.8954 | 2.8844 | 3.0699 | 3.3264 |
| (0, 0, 0.375) | 0.5934 | 0.7686 | 0.8937 | 2.8851 | 3.1571 | 3.3176 |
| (0.5, 0, 0.5) | 0.6381 | 0.7099 | 0.8216 | 2.8857 | 3.1553 | 3.2365 |
| (0.083, 0, 0.5) | 0.5970 | 0.8000 | 0.8474 | 2.8861 | 3.1489 | 3.3159 |
| (0.5, 0.25, 0) | 0.6725 | 0.7690 | 0.9154 | 2.8863 | 3.0936 | 3.2930 |
| (0.167, 0.375, 0) | 0.6370 | 0.7645 | 0.9340 | 2.9311 | 3.1210 | 3.3526 |
| (0.083, 0.375, −0.125) | 0.6091 | 0.7771 | 0.9339 | 2.9393 | 3.1300 | 3.3566 |
| (0.083, 0.125, −0.375) | 0.6388 | 0.7662 | 0.8820 | 2.8876 | 3.1655 | 3.3063 |
| (0.333, 0.25, 0.5) | 0.6671 | 0.7115 | 0.8278 | 2.8878 | 3.0783 | 3.3287 |
| (0.083, 0.125, 0.5) | 0.6318 | 0.8035 | 0.8489 | 2.8878 | 3.1482 | 3.3192 |
| (0.167, 0, −0.25) | 0.6432 | 0.7125 | 0.9056 | 2.8880 | 3.1509 | 3.3038 |
| (0.083, 0, −0.375) | 0.6055 | 0.7677 | 0.8873 | 2.8881 | 3.1665 | 3.3033 |
| (0, 0, 0.5) | 0.5929 | 0.8135 | 0.8577 | 2.8882 | 3.1743 | 3.3014 |
| (0.167, −0.25, 0) | 0.6505 | 0.7645 | 0.9325 | 2.9418 | 3.1521 | 3.3391 |
| (0.333, 0.25, 0) | 0.6657 | 0.6995 | 0.9323 | 2.8976 | 3.1043 | 3.2795 |
| (0.333, 0, 0.25) | 0.6958 | 0.7198 | 0.8401 | 2.8901 | 3.1388 | 3.2733 |
| (0.167, 0.25, 0.25) | 0.5857 | 0.7307 | 0.9072 | 2.8902 | 3.0895 | 3.3605 |
| (0.167, 0.375, 0.125) | 0.6138 | 0.7602 | 0.9289 | 2.9268 | 3.1041 | 3.3657 |
| (0.167, −0.375, 0) | 0.6360 | 0.7893 | 0.9284 | 2.9619 | 3.1509 | 3.3470 |
| (0.167, −0.125, −0.125) | 0.6429 | 0.7285 | 0.9276 | 2.9163 | 3.1608 | 3.3122 |
| (0.167, 0.5, 0) | 0.6313 | 0.7885 | 0.9271 | 2.9601 | 3.1357 | 3.3528 |
| (0.167, 0.25, 0.5) | 0.6420 | 0.7868 | 0.8199 | 2.8946 | 3.1057 | 3.3443 |
| (0.167, 0.25, −0.25) | 0.6429 | 0.7219 | 0.9016 | 2.8963 | 3.1442 | 3.3107 |
| (0, 0.125, −0.375) | 0.6388 | 0.7653 | 0.8774 | 2.8964 | 3.1583 | 3.3199 |
| (0.5, 0.25, −0.25) | 0.6725 | 0.7550 | 0.8694 | 2.8997 | 3.1098 | 3.2744 |
| (0, 0.125, 0.375) | 0.6215 | 0.7679 | 0.8957 | 2.8999 | 3.1590 | 3.3205 |
| (0.167, 0.5, 0.125) | 0.6211 | 0.7790 | 0.9211 | 2.9521 | 3.1204 | 3.3662 |
| (0, 0.125, 0.5) | 0.6313 | 0.8088 | 0.8495 | 2.9012 | 3.1757 | 3.3044 |
| (0.333, 0.25, 0.25) | 0.6483 | 0.7071 | 0.8853 | 2.9017 | 3.1140 | 3.2802 |
| (0.167, −0.375, 0.125) | 0.6455 | 0.7790 | 0.9176 | 2.9521 | 3.1350 | 3.3611 |
| (0.333, −0.25, −0.25) | 0.6952 | 0.7771 | 0.7951 | 2.9040 | 3.1261 | 3.3237 |
| (0.167, −0.25, −0.125) | 0.6303 | 0.7693 | 0.9159 | 2.9476 | 3.1708 | 3.3193 |
| (0.167, −0.25, 0.125) | 0.6674 | 0.7563 | 0.9156 | 2.9323 | 3.1349 | 3.3533 |
| (0.5, 0.25, 0.25) | 0.6683 | 0.7520 | 0.8815 | 2.9075 | 3.1041 | 3.2699 |
| (0.083, −0.125, 0.5) | 0.6451 | 0.7909 | 0.8303 | 2.9078 | 3.1550 | 3.3177 |
| (0, 0.5, 0.25) | 0.6111 | 0.7915 | 0.9126 | 2.9608 | 3.1491 | 3.3526 |
| (0.5, 0.5, 0.25) | 0.6783 | 0.7584 | 0.9108 | 2.9364 | 3.0802 | 3.2801 |
| (0.083, −0.125, −0.375) | 0.6278 | 0.7630 | 0.8787 | 2.9123 | 3.1718 | 3.3059 |
| (0.25, −0.125, 0.125) | 0.7112 | 0.7380 | 0.8779 | 2.9127 | 3.1466 | 3.3075 |
| (0.083, 0.25, −0.375) | 0.6658 | 0.7732 | 0.8581 | 2.9128 | 3.1674 | 3.3126 |
| (0.083, 0.25, 0.5) | 0.6661 | 0.7993 | 0.8336 | 2.9135 | 3.1520 | 3.3247 |
| (0.25, −0.125, 0) | 0.7053 | 0.7480 | 0.8928 | 2.9138 | 3.1616 | 3.2914 |
| (0.333, 0.5, 0) | 0.7080 | 0.7416 | 0.9047 | 2.9496 | 3.1072 | 3.2883 |
| (0.333, −0.25, 0.5) | 0.6954 | 0.7255 | 0.7672 | 2.9166 | 3.1203 | 3.3232 |
| (0.167, −0.375, −0.125) | 0.6255 | 0.7927 | 0.9040 | 2.9680 | 3.1687 | 3.3263 |
| (0, 0.25, −0.25) | 0.6494 | 0.7511 | 0.9028 | 2.9181 | 3.1333 | 3.3484 |
| (0.5, 0.25, 0.5) | 0.6745 | 0.7368 | 0.8352 | 2.9204 | 3.1279 | 3.2437 |
| (0.333, −0.25, 0) | 0.7025 | 0.7827 | 0.8572 | 2.9211 | 3.1514 | 3.2835 |
| (0.167, 0.5, −0.125) | 0.6328 | 0.7917 | 0.8996 | 2.9653 | 3.1538 | 3.3298 |
| (0.167, −0.25, 0.25) | 0.6707 | 0.7522 | 0.8749 | 2.9243 | 3.1271 | 3.3572 |
| (0, 0.25, −0.375) | 0.6782 | 0.7765 | 0.8520 | 2.9265 | 3.1629 | 3.3257 |
| (0.25, 0.5, 0) | 0.6858 | 0.7756 | 0.8944 | 2.9605 | 3.1377 | 3.3029 |
| (0.167, −0.25, 0.5) | 0.6956 | 0.7524 | 0.7913 | 2.9295 | 3.1406 | 3.3437 |
| (0, 0.25, 0.375) | 0.6705 | 0.7585 | 0.8873 | 2.9311 | 3.1648 | 3.3262 |
| (0, 0.25, 0.5) | 0.6877 | 0.7918 | 0.8344 | 2.9318 | 3.1804 | 3.3109 |
| (0.167, 0.5, 0.25) | 0.6142 | 0.7631 | 0.8877 | 2.9461 | 3.1138 | 3.3676 |
| (0.333, −0.25, 0.25) | 0.7121 | 0.7393 | 0.8103 | 2.9350 | 3.1459 | 3.2817 |
| (0.333, 0.5, −0.25) | 0.7096 | 0.7140 | 0.8759 | 2.9367 | 3.0761 | 3.3311 |
| (0.083, −0.25, 0.5) | 0.7043 | 0.7715 | 0.8164 | 2.9388 | 3.1649 | 3.3235 |
| (0.25, −0.25, 0) | 0.7002 | 0.7752 | 0.8818 | 2.9420 | 3.1673 | 3.2976 |
| (0.25, 0.5, 0.125) | 0.6804 | 0.7715 | 0.8816 | 2.9576 | 3.1266 | 3.3205 |
| (0.25, −0.25, 0.125) | 0.7088 | 0.7614 | 0.8701 | 2.9404 | 3.1525 | 3.3137 |
| (0.333, 0.5, 0.5) | 0.6998 | 0.7212 | 0.8071 | 2.9407 | 3.0820 | 3.3300 |
| (0.25, −0.375, 0) | 0.6947 | 0.7845 | 0.8803 | 2.9635 | 3.1559 | 3.3016 |
| (0.083, −0.25, −0.375) | 0.6770 | 0.7563 | 0.8638 | 2.9447 | 3.1805 | 3.3124 |
| (0.167, −0.25, −0.25) | 0.6263 | 0.7675 | 0.8707 | 2.9466 | 3.1741 | 3.3141 |
| (0, 0.375, 0.375) | 0.6871 | 0.7605 | 0.8744 | 2.9593 | 3.1728 | 3.3308 |
| (0.5, 0.5, 0.5) | 0.6780 | 0.7676 | 0.8650 | 2.9468 | 3.1112 | 3.2484 |
| (0.083, 0.375, 0.5) | 0.6996 | 0.7688 | 0.8272 | 2.9472 | 3.1598 | 3.3289 |
| (0.083, 0.375, −0.375) | 0.6758 | 0.7937 | 0.8258 | 2.9486 | 3.1731 | 3.3180 |
| (0.25, −0.375, 0.125) | 0.6974 | 0.7721 | 0.8699 | 2.9609 | 3.1434 | 3.3179 |
| (0.167, 0.5, 0.5) | 0.6780 | 0.7366 | 0.8091 | 2.9529 | 3.1273 | 3.3518 |
| (0.333, 0.5, 0.25) | 0.6858 | 0.7395 | 0.8453 | 2.9534 | 3.1172 | 3.2839 |
| (0, 0.375, 0.5) | 0.7287 | 0.7589 | 0.8309 | 2.9611 | 3.1878 | 3.3163 |
| (0.167, 0.5, −0.25) | 0.6272 | 0.7914 | 0.8471 | 2.9656 | 3.1589 | 3.3210 |
| (0, 0.5, 0.5) | 0.7332 | 0.7494 | 0.8322 | 2.9728 | 3.1918 | 3.3181 |

BoltzTraP2 returned 0.9761 eV for the valence band's top and 2.8450 eV for the conduction band's bottom. Their difference is a gap of 1.869 eV, against 1.859 eV in the run that relaxed the cell, which had rVV10 and other settings. A semilocal gap is too narrow, and a hybrid functional widens it by mixing in exact exchange. In separate runs in our DFT code, the dielectric-dependent hybrid of r²SCAN made this state's gap 1.582 eV wider than r²SCAN did, so for transport the two sides were moved that much further apart. That matters only for carriers that heat excites across it, and leaves the masses as they are.

A series can swing between its points, so 36 further k-points beside the edges were calculated and kept out of the fit:

| k | V1 calculated | V1 fitted | C1 calculated | C1 fitted |
| --- | --- | --- | --- | --- |
| (0.005, −0.018, −0.011) | 0.9664 | 0.9664 | 2.8671 | 2.8671 |
| (−0.026, −0.013, 0.028) | 0.9657 | 0.9661 | 2.8675 | 2.8676 |
| (−0.016, 0.048, −0.071) | 0.9609 | 0.9610 | 2.8698 | 2.8699 |
| (−0.068, 0.088, 0.057) | 0.9664 | 0.9668 | 2.8868 | 2.8870 |
| (0.005, 0.232, −0.011) | 0.9707 | 0.9707 | 2.9045 | 2.9045 |
| (−0.026, 0.237, 0.028) | 0.9741 | 0.9740 | 2.9127 | 2.9126 |
| (−0.016, 0.298, −0.071) | 0.9631 | 0.9628 | 2.9237 | 2.9237 |
| (−0.068, 0.338, 0.057) | 0.9669 | 0.9666 | 2.9454 | 2.9453 |
| (0.005, 0.482, −0.011) | 0.9754 | 0.9754 | 2.9477 | 2.9476 |
| (−0.026, 0.487, 0.028) | 0.9731 | 0.9730 | 2.9494 | 2.9493 |
| (−0.016, −0.452, −0.071) | 0.9718 | 0.9717 | 2.9465 | 2.9465 |
| (−0.068, −0.412, 0.057) | 0.9572 | 0.9576 | 2.9439 | 2.9439 |
| (0.171, 0.232, −0.011) | 0.9443 | 0.9447 | 2.8891 | 2.8893 |
| (0.14, 0.237, 0.028) | 0.9513 | 0.9512 | 2.8906 | 2.8903 |
| (0.15, 0.298, −0.071) | 0.9367 | 0.9383 | 2.9090 | 2.9093 |
| (0.099, 0.338, 0.057) | 0.9601 | 0.9597 | 2.9214 | 2.9213 |
| (0.338, −0.018, 0.489) | 0.7830 | 0.7794 | 2.8730 | 2.8731 |
| (0.307, −0.013, −0.472) | 0.7695 | 0.7776 | 2.8679 | 2.8682 |
| (0.317, 0.048, 0.429) | 0.7949 | 0.7998 | 2.8726 | 2.8721 |
| (0.265, 0.088, −0.443) | 0.8011 | 0.8075 | 2.8647 | 2.8636 |
| (0.338, −0.018, −0.261) | 0.8210 | 0.8204 | 2.8601 | 2.8607 |
| (0.307, −0.013, −0.222) | 0.8399 | 0.8405 | 2.8684 | 2.8675 |
| (0.317, 0.048, −0.321) | 0.8189 | 0.8212 | 2.8603 | 2.8594 |
| (0.265, 0.088, −0.193) | 0.8931 | 0.8919 | 2.8736 | 2.8712 |
| (−0.495, −0.018, −0.011) | 0.8963 | 0.8963 | 2.8454 | 2.8454 |
| (0.474, −0.013, 0.028) | 0.8947 | 0.8938 | 2.8474 | 2.8477 |
| (0.484, 0.048, −0.071) | 0.8925 | 0.8924 | 2.8474 | 2.8478 |
| (0.432, 0.088, 0.057) | 0.9000 | 0.9024 | 2.8646 | 2.8632 |
| (−0.495, −0.018, 0.239) | 0.8550 | 0.8547 | 2.8621 | 2.8624 |
| (0.474, −0.013, 0.278) | 0.8464 | 0.8457 | 2.8741 | 2.8734 |
| (0.484, 0.048, 0.179) | 0.8725 | 0.8736 | 2.8623 | 2.8620 |
| (0.432, 0.088, 0.307) | 0.8467 | 0.8505 | 2.8888 | 2.8862 |
| (−0.495, 0.482, −0.011) | 0.9447 | 0.9447 | 2.9237 | 2.9237 |
| (0.474, 0.487, 0.028) | 0.9438 | 0.9437 | 2.9254 | 2.9254 |
| (0.484, −0.452, −0.071) | 0.9400 | 0.9399 | 2.9235 | 2.9238 |
| (0.432, −0.412, 0.057) | 0.9169 | 0.9141 | 2.9294 | 2.9291 |

Over all the bands, weighted by how near each level is to its edge, the root mean square miss is 2.0 meV. The series doesn't overshoot the calculated edges.

### Valleys and band edges

A valley is a minimum of a band's distance from the gap. Minima with a barrier of under 15 meV between them count as one valley, which is placed at a point of symmetry if it holds one, and its depth is that of its lowest point. These lie within 0.3 eV of their edge. Copies are those that symmetry makes, less any that are joined in that way, and more copies or bands hold more carriers at the same energy.

| Carriers | k | Depth (eV) | Copies | Bands |
| --- | --- | --- | --- | --- |
| holes | (0, 0.5, 0) | 0.000 | 1 | 1 |
| holes | (0, 0, 0.5) | 0.163 | 1 | 1 |
| holes | (0, 0.5, 0.5) | 0.243 | 1 | 1 |
| holes | (0.283, −0.167, 0.139) | 0.258 | 2 | 1 |
| holes | (0.367, −0.417, 0.25) | 0.285 | 2 | 1 |
| electrons | (0.5, 0, 0) | 0.000 | 1 | 1 |
| electrons | (0.5, 0.5, 0) | 0.213 | 1 | 1 |

The highest valence band is 0.21 eV wide among the calculated points, and the lowest conduction band 0.13 eV.

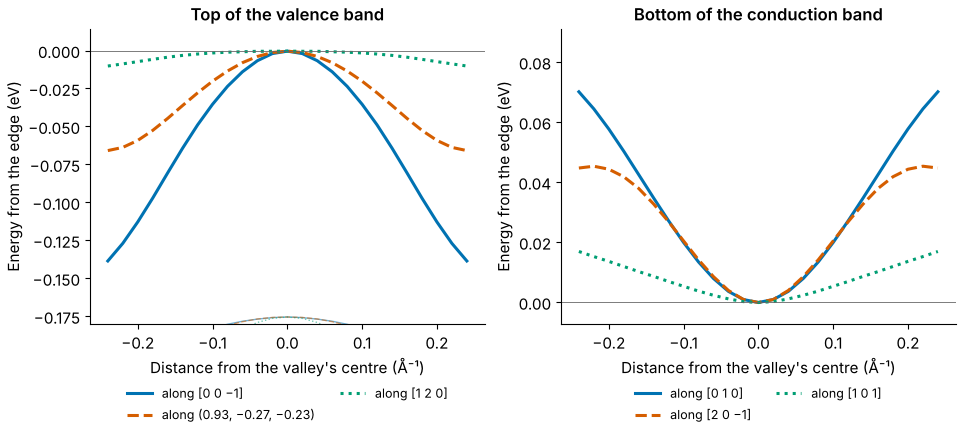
The interpolated bands of PtPb3Cl10 (S1) near each edge, in r²SCAN, along the three principal axes of that side's conductivity. Thick lines are the band at the edge, and thin ones any of the next three that come into view. The two panels have their own scales.

The band at the holes' edge, in eV from that edge, through k = (0, 0.5, 0):

| Distance (Å⁻¹) | Along [0 0 −1] | Along (0.93, −0.27, −0.23) | Along [1 2 0] |
| --- | --- | --- | --- |
| −0.24 | −0.1386 | −0.0659 | −0.0102 |
| −0.22 | −0.1270 | −0.0638 | −0.0088 |
| −0.20 | −0.1129 | −0.0592 | −0.0073 |
| −0.18 | −0.0972 | −0.0526 | −0.0058 |
| −0.16 | −0.0806 | −0.0447 | −0.0044 |
| −0.14 | −0.0643 | −0.0362 | −0.0032 |
| −0.12 | −0.0490 | −0.0279 | −0.0023 |
| −0.10 | −0.0354 | −0.0202 | −0.0016 |
| −0.08 | −0.0236 | −0.0135 | −0.0011 |
| −0.06 | −0.0140 | −0.0080 | −0.0008 |
| −0.04 | −0.0067 | −0.0039 | −0.0005 |
| −0.02 | −0.0020 | −0.0013 | −0.0005 |
| 0.00 | −0.0004 | −0.0004 | −0.0004 |
| 0.02 | −0.0020 | −0.0013 | −0.0005 |
| 0.04 | −0.0067 | −0.0039 | −0.0005 |
| 0.06 | −0.0140 | −0.0080 | −0.0008 |
| 0.08 | −0.0236 | −0.0135 | −0.0011 |
| 0.10 | −0.0354 | −0.0202 | −0.0016 |
| 0.12 | −0.0490 | −0.0279 | −0.0023 |
| 0.14 | −0.0643 | −0.0362 | −0.0032 |
| 0.16 | −0.0806 | −0.0447 | −0.0044 |
| 0.18 | −0.0972 | −0.0526 | −0.0058 |
| 0.20 | −0.1129 | −0.0592 | −0.0073 |
| 0.22 | −0.1270 | −0.0638 | −0.0088 |
| 0.24 | −0.1386 | −0.0659 | −0.0102 |

Its rise is its mean move away from the gap at ±0.04 Å⁻¹, and a parabola has m/mₑ = 3.81 eV Å² × k² over that rise. These masses are the fitted series' at this one point, and the next section's average over all the warm carriers.

| Along | Rise (meV) | Mass (mₑ) |
| --- | --- | --- |
| [0 0 −1] | 6.30 | 0.97 |
| (0.93, −0.27, −0.23) | 3.50 | 1.7 |
| [1 2 0] | 0.10 | flat |

The band at the electrons' edge, in eV from that edge, through k = (0.5, 0, 0):

| Distance (Å⁻¹) | Along [0 1 0] | Along [2 0 −1] | Along [1 0 1] |
| --- | --- | --- | --- |
| −0.24 | 0.0701 | 0.0447 | 0.0169 |
| −0.22 | 0.0644 | 0.0453 | 0.0152 |
| −0.20 | 0.0577 | 0.0443 | 0.0136 |
| −0.18 | 0.0503 | 0.0418 | 0.0119 |
| −0.16 | 0.0425 | 0.0379 | 0.0102 |
| −0.14 | 0.0347 | 0.0327 | 0.0086 |
| −0.12 | 0.0271 | 0.0268 | 0.0069 |
| −0.10 | 0.0199 | 0.0204 | 0.0053 |
| −0.08 | 0.0134 | 0.0141 | 0.0037 |
| −0.06 | 0.0079 | 0.0085 | 0.0023 |
| −0.04 | 0.0036 | 0.0039 | 0.0011 |
| −0.02 | 0.0009 | 0.0009 | 0.0002 |
| 0.00 | −0.0001 | −0.0001 | −0.0001 |
| 0.02 | 0.0009 | 0.0009 | 0.0002 |
| 0.04 | 0.0036 | 0.0039 | 0.0011 |
| 0.06 | 0.0079 | 0.0085 | 0.0023 |
| 0.08 | 0.0134 | 0.0141 | 0.0037 |
| 0.10 | 0.0199 | 0.0204 | 0.0053 |
| 0.12 | 0.0271 | 0.0268 | 0.0069 |
| 0.14 | 0.0347 | 0.0327 | 0.0086 |
| 0.16 | 0.0425 | 0.0379 | 0.0102 |
| 0.18 | 0.0503 | 0.0418 | 0.0119 |
| 0.20 | 0.0577 | 0.0443 | 0.0136 |
| 0.22 | 0.0644 | 0.0453 | 0.0152 |
| 0.24 | 0.0701 | 0.0447 | 0.0169 |

Its rises and masses are found in the same way. A rise that is smaller than the fit's miss gives only a rough mass.

| Along | Rise (meV) | Mass (mₑ) |
| --- | --- | --- |
| [0 1 0] | 3.70 | 1.6 |
| [2 0 −1] | 4.00 | 1.5 |
| [1 0 1] | 1.20 | 5.1 |

### Effective masses

The mass that counts for conduction averages over every valley and band that the carriers occupy. With one time τ between collisions, σ = ne²τ/m, so the calculated σ/τ and n give the tensor 1/m without any knowledge of τ.

For holes at 300 K, BoltzTraP2 returned these densities and conductivities, with σ/τ in 10¹⁶ S/(m s):

| Fermi level into the band (eV) | Holes per cm³ | xx | xy | xz | yy | yz | zz |
| --- | --- | --- | --- | --- | --- | --- | --- |
| −0.260 | 1.02×10¹⁶ | 0.0089 | −0.0017 | 0.0026 | 0.0025 | 0.0005 | 0.0185 |
| −0.240 | 2.22×10¹⁶ | 0.0193 | −0.0037 | 0.0057 | 0.0055 | 0.0011 | 0.0402 |
| −0.220 | 4.80×10¹⁶ | 0.0418 | −0.0080 | 0.0123 | 0.0120 | 0.0023 | 0.0871 |
| −0.200 | 1.04×10¹⁷ | 0.0907 | −0.0173 | 0.0266 | 0.0259 | 0.0050 | 0.1889 |
| −0.180 | 2.26×10¹⁷ | 0.1966 | −0.0375 | 0.0576 | 0.0562 | 0.0109 | 0.4093 |
| −0.160 | 4.89×10¹⁷ | 0.4259 | −0.0813 | 0.1249 | 0.1218 | 0.0235 | 0.8868 |
| −0.140 | 1.06×10¹⁸ | 0.9221 | −0.1760 | 0.2704 | 0.2639 | 0.0509 | 1.9202 |
| −0.120 | 2.29×10¹⁸ | 1.9938 | −0.3811 | 0.5848 | 0.5712 | 0.1100 | 4.1530 |
| −0.100 | 4.95×10¹⁸ | 4.2991 | −0.8237 | 1.2618 | 1.2343 | 0.2365 | 8.9588 |
| −0.080 | 1.06×10¹⁹ | 9.2140 | −1.7744 | 2.7076 | 2.6583 | 0.5045 | 19.2199 |
| −0.060 | 2.26×10¹⁹ | 19.5013 | −3.7959 | 5.7455 | 5.6837 | 1.0573 | 40.7645 |
| −0.040 | 4.71×10¹⁹ | 40.2513 | −8.0047 | 11.9211 | 11.9750 | 2.1417 | 84.5107 |
| −0.020 | 9.46×10¹⁹ | 79.3180 | −16.4153 | 23.7283 | 24.5316 | 4.0900 | 168.0130 |

Between those rows, the 1.0×10¹⁷ holes per cm³ of a net doping of 10¹⁷ have this σ/τ, in the same unit:

```
    0.0871    -0.0166     0.0255
   -0.0166     0.0249     0.0048
    0.0255     0.0048     0.1814
```

Dividing by ne²/mₑ = 0.2818, also in that unit, gives 1/m in 1/mₑ:

```
    0.309    -0.059     0.091
   -0.059     0.088     0.017
    0.091     0.017     0.644
```

Its principal masses are 1.5 along [0 0 1], 3.3 along (0.93, −0.27, −0.23) and 14 along [1 2 0]. The conductivity mass of grains side by side is their harmonic mean, 2.88 mₑ. The Fermi level lies 0.201 eV from the edge, inside the gap, where one parabolic band of free electrons would hold 1.05×10¹⁶ per cm³. The density-of-states mass is therefore (1.00×10¹⁷/1.05×10¹⁶)^(2/3) = 4.49 mₑ.

With four different tenths of the k-points left out of the fit, though never the two at the edges, the conductivity mass is 2.901, 2.864, 2.879 and 2.897. Its largest change, 0.019 mₑ, is taken as the error from the sampling.

For electrons at 300 K, BoltzTraP2 returned these densities and conductivities, with σ/τ in 10¹⁶ S/(m s):

| Fermi level into the band (eV) | Electrons per cm³ | xx | xy | xz | yy | yz | zz |
| --- | --- | --- | --- | --- | --- | --- | --- |
| −0.270 | 1.06×10¹⁶ | 0.0022 | 0.0006 | −0.0014 | 0.0090 | 0.0001 | 0.0016 |
| −0.250 | 2.29×10¹⁶ | 0.0048 | 0.0014 | −0.0029 | 0.0196 | 0.0003 | 0.0035 |
| −0.230 | 4.97×10¹⁶ | 0.0105 | 0.0029 | −0.0064 | 0.0425 | 0.0006 | 0.0076 |
| −0.210 | 1.08×10¹⁷ | 0.0227 | 0.0063 | −0.0138 | 0.0921 | 0.0013 | 0.0165 |
| −0.190 | 2.33×10¹⁷ | 0.0493 | 0.0137 | −0.0299 | 0.1997 | 0.0027 | 0.0358 |
| −0.170 | 5.06×10¹⁷ | 0.1067 | 0.0298 | −0.0647 | 0.4327 | 0.0059 | 0.0775 |
| −0.150 | 1.10×10¹⁸ | 0.2312 | 0.0645 | −0.1401 | 0.9373 | 0.0129 | 0.1678 |
| −0.130 | 2.37×10¹⁸ | 0.5002 | 0.1395 | −0.3030 | 2.0289 | 0.0278 | 0.3629 |
| −0.110 | 5.13×10¹⁸ | 1.0797 | 0.3009 | −0.6539 | 4.3848 | 0.0599 | 0.7830 |
| −0.090 | 1.11×10¹⁹ | 2.3197 | 0.6460 | −1.4038 | 9.4442 | 0.1281 | 1.6805 |
| −0.070 | 2.38×10¹⁹ | 4.9341 | 1.3716 | −2.9804 | 20.1938 | 0.2700 | 3.5660 |
| −0.050 | 5.04×10¹⁹ | 10.2799 | 2.8469 | −6.1856 | 42.5293 | 0.5513 | 7.3929 |

Between those rows, the 1.0×10¹⁷ electrons per cm³ of a net doping of 10¹⁷ have this σ/τ, in the same unit:

```
    0.021109     0.005891    -0.012793
    0.005891     0.085568     0.001175
   -0.012793     0.001175     0.015322
```

Dividing by ne²/mₑ = 0.2818, also in that unit, gives 1/m in 1/mₑ:

```
    0.07491     0.02090    -0.04540
    0.02090     0.30365     0.00417
   -0.04540     0.00417     0.05437
```

Its principal masses are 3.3 along [0 1 0], 9.1 along [2 0 −1] and over 30 along [1 0 1]. The conductivity mass of grains side by side is their harmonic mean, 6.93 mₑ. The Fermi level lies 0.212 eV from the edge, inside the gap, where one parabolic band of free electrons would hold 6.91×10¹⁵ per cm³. The density-of-states mass is therefore (1.00×10¹⁷/6.91×10¹⁵)^(2/3) = 5.94 mₑ.

With four different tenths of the k-points left out of the fit, though never the two at the edges, the conductivity mass is 6.934, 7.116, 6.939 and 7.042. Its largest change, 0.19 mₑ, is taken as the error from the sampling. BoltzTraP2's four fits and sums, for both carriers, took 8 s on 4 CPUs (AMD EPYC).

Hotter carriers reach further from the edge, where a band is no longer a parabola and other valleys begin:

| Carriers | T (K) | Lightest | Middle | Heaviest | Conductivity mass | Density-of-states mass |
| --- | --- | --- | --- | --- | --- | --- |
| holes | 300 | 1.50 | 3.29 | 14.1 | 2.88 | 4.49 |
| holes | 600 | 2.20 | 4.92 | 16.2 | 4.17 | 4.23 |
| holes | 900 | 3.30 | 6.94 | 19.0 | 6.00 | 4.14 |
| electrons | 300 | 3.27 | 9.07 | over 30 | 6.93 | 5.94 |
| electrons | 600 | 5.55 | 17.4 | over 30 | 12.1 | 5.33 |
| electrons | 900 | 8.28 | 22.8 | over 30 | 17.5 | 4.62 |

### The undoped crystal

A band holds carriers as N = 2(m kT/2πħ²)^(3/2) levels at its edge would, with m the density-of-states mass above. Heat then excites nᵢ = √(N_c N_v) exp(−E_g/2kT) of each kind. The gap is 1.869 + 1.582 = 3.451 eV, with the correction from the dielectric-dependent hybrid of r²SCAN, and is kept at its value for atoms at rest. Hybrids differ in how much exact exchange they mix in, and so in the gap. In the calculation of this polymorph's optics, HSE06 widens it by 2.718 − 1.859 = 0.859 eV. That would multiply nᵢ at 300 K by exp((1.582 − 0.859) eV/2kT), which is about 1.2×10⁶, and shows how uncertain nᵢ is.

| T (K) | N_c (per cm³) | N_v (per cm³) | E_g/2kT | nᵢ (per cm³) | Fermi level above the valence top (eV) |
| --- | --- | --- | --- | --- | --- |
| 300 | 3.63×10²⁰ | 2.39×10²⁰ | 66.74 | 3.04×10⁻⁹ | 1.720 |
| 600 | 8.72×10²⁰ | 6.18×10²⁰ | 33.37 | 2.36×10⁶ | 1.717 |
| 900 | 1.30×10²¹ | 1.10×10²¹ | 22.25 | 2.60×10¹¹ | 1.719 |

### Limits

A mass's error bar is its largest change when a tenth of the k-points is left out of the fit. That covers the sampling alone, and not the functional or the model. Along (0.93, −0.27, −0.23) and [1 2 0] the holes' mass is over 3, so their motion that way would be by hopping, and band transport's values along it aren't to be believed. Spin–orbit coupling is left out of S1, though heavy elements make up much of a band edge in the run that relaxed the cell, so that side's mass is uncertain. No Boltzmann mobility is given for holes. It would need the static permittivity and the elastic constants of this cell from DFT. No Boltzmann mobility is given for electrons. The electrons' conductivity mass is over 3 electron masses, so they would go only about an atomic spacing between collisions, and band transport doesn't describe them. Whether the crystal can be doped is a question for its defects.

## Thermoelectric transport in PtPb3Cl10 (S1)

The bands are VASP's, in r²SCAN, with a Hubbard U where the polymorph has one.

The values are those of state S1, which stands for the polymorph. The bands, and any rates of scattering, are those of the calculation of the carriers.

### From the bands alone

The Seebeck coefficient S is the mean entropy that a carrier takes with it, over its charge. It depends on how the time between collisions changes with energy, and not on its size, so with few carriers, all of one kind, the bands nearly settle it. Rigid bands are filled to each doping. Two simple models show how much it hangs on the scattering: one time for all carriers, and a rate in proportion to the density of states, as sound waves give. σ/τ is the conductivity for each second of that one time. A mean S is tr(σS)/tr σ, in which each direction counts by its conductivity, so off-diagonal terms can put it outside the three entries shown. The second model's rate can turn the sign of S, which is that model's doing and no prediction. Where heat excites about as many carriers as the doping gives, electrons and holes cancel in S, which then hangs on the gap and on the ratio of their times.

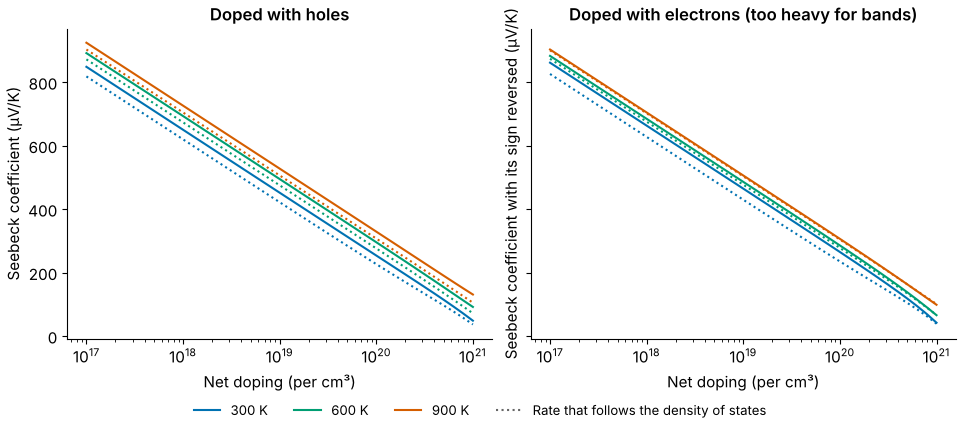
The Seebeck coefficient of PtPb3Cl10 (S1) from its bands alone, for grains side by side. Solid lines give every carrier the same time between collisions, and dotted ones a rate of scattering in proportion to the density of states. Where the carriers are too heavy for bands, the values are only formal.

With holes, BoltzTraP2's sums give the following, with S in μV/K:

| T (K) | Net doping per cm³ | Fermi level into the band (eV) | S xx | S yy | S zz | Mean S | Mean S in the second model | σ/τ (S/(m s)) |
| --- | --- | --- | --- | --- | --- | --- | --- | --- |
| 300 | 10¹⁷ | −0.201 | +826 | +893 | +849 | +848 | +818 | 9.78×10¹⁴ |
| 300 | 3×10¹⁷ | −0.173 | +731 | +798 | +754 | +754 | +723 | 2.93×10¹⁵ |
| 300 | 10¹⁸ | −0.141 | +628 | +694 | +651 | +650 | +620 | 9.78×10¹⁵ |
| 300 | 3×10¹⁸ | −0.113 | +533 | +600 | +556 | +555 | +525 | 2.93×10¹⁶ |
| 300 | 10¹⁹ | −0.082 | +429 | +496 | +452 | +452 | +422 | 9.76×10¹⁶ |
| 300 | 3×10¹⁹ | −0.052 | +335 | +400 | +358 | +357 | +328 | 2.91×10¹⁷ |
| 300 | 10²⁰ | −0.018 | +231 | +294 | +254 | +254 | +227 | 9.57×10¹⁷ |
| 300 | 3×10²⁰ | +0.018 | +138 | +191 | +160 | +159 | +137 | 2.74×10¹⁸ |
| 300 | 10²¹ | +0.079 | +39 | +71 | +47 | +48 | +36 | 7.12×10¹⁸ |
| 600 | 10¹⁷ | −0.451 | +885 | +935 | +886 | +892 | +872 | 6.76×10¹⁴ |
| 600 | 3×10¹⁷ | −0.395 | +790 | +840 | +792 | +797 | +777 | 2.03×10¹⁵ |
| 600 | 10¹⁸ | −0.332 | +687 | +737 | +688 | +693 | +673 | 6.76×10¹⁵ |
| 600 | 3×10¹⁸ | −0.275 | +592 | +642 | +593 | +599 | +579 | 2.03×10¹⁶ |
| 600 | 10¹⁹ | −0.213 | +488 | +538 | +489 | +495 | +475 | 6.74×10¹⁶ |
| 600 | 3×10¹⁹ | −0.155 | +394 | +443 | +394 | +400 | +380 | 2.01×10¹⁷ |
| 600 | 10²⁰ | −0.091 | +290 | +339 | +290 | +296 | +276 | 6.57×10¹⁷ |
| 600 | 3×10²⁰ | −0.028 | +196 | +244 | +192 | +199 | +180 | 1.86×10¹⁸ |
| 600 | 10²¹ | +0.057 | +99 | +145 | +79 | +92 | +72 | 4.86×10¹⁸ |
| 900 | 10¹⁷ | −0.721 | +934 | +972 | +912 | +924 | +903 | 4.69×10¹⁴ |
| 900 | 3×10¹⁷ | −0.636 | +840 | +878 | +817 | +830 | +808 | 1.41×10¹⁵ |
| 900 | 10¹⁸ | −0.543 | +736 | +774 | +714 | +726 | +704 | 4.69×10¹⁵ |
| 900 | 3×10¹⁸ | −0.458 | +641 | +679 | +619 | +631 | +610 | 1.41×10¹⁶ |
| 900 | 10¹⁹ | −0.364 | +538 | +576 | +515 | +528 | +506 | 4.68×10¹⁶ |
| 900 | 3×10¹⁹ | −0.278 | +443 | +481 | +420 | +433 | +411 | 1.40×10¹⁷ |
| 900 | 10²⁰ | −0.183 | +340 | +378 | +316 | +329 | +307 | 4.57×10¹⁷ |
| 900 | 3×10²⁰ | −0.093 | +247 | +283 | +220 | +234 | +211 | 1.30×10¹⁸ |
| 900 | 10²¹ | +0.019 | +152 | +183 | +111 | +131 | +105 | 3.59×10¹⁸ |

With four different tenths of the k-points left out of the fit, the mean S at 300 K and 10¹⁹ holes per cm³ is +450.8, +451.4, +450.8 and +450.4.

With electrons, which are too heavy for band transport, so that these are formal values, BoltzTraP2's sums give the following, with S in μV/K:

| T (K) | Net doping per cm³ | Fermi level into the band (eV) | S xx | S yy | S zz | Mean S | Mean S in the second model | σ/τ (S/(m s)) |
| --- | --- | --- | --- | --- | --- | --- | --- | --- |
| 300 | 10¹⁷ | −0.212 | −857 | −874 | −827 | −861 | −826 | 4.07×10¹⁴ |
| 300 | 3×10¹⁷ | −0.184 | −762 | −780 | −732 | −767 | −731 | 1.22×10¹⁵ |
| 300 | 10¹⁸ | −0.152 | −658 | −676 | −629 | −663 | −627 | 4.07×10¹⁵ |
| 300 | 3×10¹⁸ | −0.124 | −564 | −581 | −534 | −568 | −533 | 1.22×10¹⁶ |
| 300 | 10¹⁹ | −0.093 | −460 | −477 | −430 | −464 | −429 | 4.05×10¹⁶ |
| 300 | 3×10¹⁹ | −0.064 | −365 | −382 | −335 | −370 | −336 | 1.20×10¹⁷ |
| 300 | 10²⁰ | −0.031 | −261 | −277 | −231 | −265 | −235 | 3.90×10¹⁷ |
| 300 | 3×10²⁰ | +0.001 | −165 | −176 | −134 | −166 | −146 | 1.07×10¹⁸ |
| 300 | 10²¹ | +0.050 | −45 | −46 | −22 | −42 | −39 | 2.55×10¹⁸ |
| 600 | 10¹⁷ | −0.469 | −892 | −883 | −881 | −883 | −874 | 2.32×10¹⁴ |
| 600 | 3×10¹⁷ | −0.412 | −797 | −788 | −787 | −788 | −779 | 6.96×10¹⁴ |
| 600 | 10¹⁸ | −0.350 | −693 | −684 | −683 | −684 | −675 | 2.32×10¹⁵ |
| 600 | 3×10¹⁸ | −0.293 | −599 | −590 | −588 | −590 | −581 | 6.96×10¹⁵ |
| 600 | 10¹⁹ | −0.231 | −495 | −486 | −484 | −486 | −477 | 2.31×10¹⁶ |
| 600 | 3×10¹⁹ | −0.174 | −400 | −390 | −390 | −391 | −382 | 6.89×10¹⁶ |
| 600 | 10²⁰ | −0.110 | −295 | −285 | −286 | −285 | −278 | 2.24×10¹⁷ |
| 600 | 3×10²⁰ | −0.047 | −198 | −184 | −191 | −186 | −180 | 6.22×10¹⁷ |
| 600 | 10²¹ | +0.036 | −87 | −56 | −95 | −66 | −66 | 1.51×10¹⁸ |
| 900 | 10¹⁷ | −0.734 | −929 | −891 | −932 | −903 | −900 | 1.61×10¹⁴ |
| 900 | 3×10¹⁷ | −0.649 | −834 | −796 | −837 | −808 | −805 | 4.83×10¹⁴ |
| 900 | 10¹⁸ | −0.556 | −731 | −693 | −733 | −704 | −702 | 1.61×10¹⁵ |
| 900 | 3×10¹⁸ | −0.471 | −636 | −598 | −639 | −610 | −607 | 4.83×10¹⁵ |
| 900 | 10¹⁹ | −0.377 | −532 | −494 | −535 | −506 | −503 | 1.61×10¹⁶ |
| 900 | 3×10¹⁹ | −0.291 | −437 | −399 | −441 | −411 | −408 | 4.79×10¹⁶ |
| 900 | 10²⁰ | −0.196 | −334 | −293 | −338 | −306 | −304 | 1.56×10¹⁷ |
| 900 | 3×10²⁰ | −0.104 | −239 | −194 | −246 | −209 | −208 | 4.38×10¹⁷ |
| 900 | 10²¹ | +0.013 | −141 | −71 | −157 | −98 | −101 | 1.13×10¹⁸ |

With four different tenths of the k-points left out of the fit, the mean S at 300 K and 10¹⁹ electrons per cm³ is −463.9, −466.1, −464.4 and −465.5.

### Limits

The error bar on a Seebeck coefficient from the bands alone is its largest change when a tenth of the k-points is left out of the fit. That covers the sampling alone, and not the functional or the model. Along (0.93, −0.27, −0.23) and [1 2 0] the holes' mass is over 3, so their motion that way would be by hopping, and band transport's values along it aren't to be believed. Spin–orbit coupling is left out of S1, though heavy elements make up much of a band edge in the run that relaxed the cell, so that side's mass is uncertain. No power factor is given for holes. It would need the static permittivity and the elastic constants of this cell from DFT. No power factor is given for electrons. The electrons' conductivity mass is over 3 electron masses, so they would go only about an atomic spacing between collisions, and band transport doesn't describe them. The electrons are so heavy that they may hop, and the Seebeck coefficient of a band then doesn't apply. The bands are taken as rigid, and as they are at 0 K. Whether the crystal can be doped so far, or survives these temperatures, isn't decided here.
